# Simulated properties of MnAsTe4F, polymorph S10

The nominal charges in MnAsTe4F are Mn +4, As +5, Te -2 and F -1. A structure search gave the polymorphs and their orderings their names. “The learned potential” is the interatomic potential of that search. Our DFT code, like VASP, is a plane-wave DFT code. These logs supplement a report on the compound, whose other calculations supply the inputs that aren't derived here.

S20, an ordered state of polymorph S10, as relaxed in r²SCAN+rVV10 with no U, in fractional coordinates:
P21/c; a 9.973, b 4.114, c 19.637, α 90.0, β 114.4, γ 90.0
Mn 4e 0.150 0.690 0.276
Te 4e 0.581 0.768 0.188
Te 4e 0.630 0.734 0.003
Te 4e 0.133 0.751 0.128
Te 4e 0.148 0.726 0.426
As 4e 0.354 0.221 0.164
F 4e 0.083 0.191 0.270
Mn has 6 Te/F at 2.12–3.02 Å; As has 5 Te at 2.70–3.09 Å; Te–Te contacts of 2.89–2.94 Å.
By those neighbours, the Mn polyhedra share corners and edges with one another and form chains; the As polyhedra share edges with one another and form chains. All the bonds between cations and anions together form isolated groups and sheets.

S10, an ordered state, as relaxed in r²SCAN+rVV10 with no U, in fractional coordinates:
P21; a 9.865, b 4.145, c 9.975, α 90.0, β 115.0, γ 90.0
Mn 2a 0.450 0.674 0.352
Te 2a 0.623 0.785 0.920
Te 2a 0.849 0.209 0.650
Te 2a 0.745 0.763 0.370
Te 2a 0.007 0.219 0.126
As 2a 0.671 0.212 0.148
F 2a 0.459 0.174 0.415
Mn has 6 Te/F at 2.11–2.97 Å; As has 5 Te at 2.70–3.18 Å; Te–Te contacts of 2.91–3.14 Å.
By those neighbours, the Mn polyhedra share corners and edges with one another and form chains; the As polyhedra share edges with one another and form chains. All the bonds between cations and anions together form isolated groups and sheets.

A calculation below may use another cell or other axes, or relax the structure again.

## Magnetism of MnAsTe4F, polymorph S10

These runs look for the magnetic ground state. They fix a Hubbard U, try several fillings of the open shells, and go on to compare spin orders where there are any to compare.

Starting structure, polymorph S10 (state S20), as r²SCAN+rVV10 relaxed it
atoms  volume (Å³ an atom)
28     26.193

Our DFT code, linear response in r²SCAN+U, polymorph S10, in a first state, with U in = Mn 4.0 eV, cell repeated 2×1×1
Crystal: 56 atoms, lattice volume = 1466.795 Å³
Mn (atom 4 and its equivalents): n₀ = 5.1829, χ₀ = -0.0534 eV⁻¹, χ = -0.0460 eV⁻¹, U = 3.015 eV

Our DFT code, linear response in r²SCAN+U, polymorph S10, in the lowest state of the search below, with U in = Mn 3.02 eV, cell repeated 2×1×1
Crystal: 56 atoms, lattice volume = 1466.795 Å³
Mn (atom 4 and its equivalents): n₀ = 5.2014, χ₀ = -0.0632 eV⁻¹, χ = -0.0525 eV⁻¹, U = 3.215 eV



Occupation-matrix control in r²SCAN+U, polymorph S10, Mn with 3 electrons: 12 of 12 starts converged, and the lowest 11 end within 1 meV an ion of each other
above lowest (eV an ion)  gap (eV)  moments (μB)
0.0000                    0.00      Mn |m| 4.19 to 4.19

Our DFT code, U-ramping in r²SCAN+U, polymorph S10 (some columns)
ramp step   1: up U = 0.0000 eV  F+E_penalty+E_count = -150235.78325197 eV  (n_scf = 28, accepted)
ramp step   2: up U = 0.2500 eV  F+E_penalty+E_count = -150235.62005477 eV  (n_scf = 12, accepted)
ramp step   3: up U = 0.5000 eV  F+E_penalty+E_count = -150235.46174285 eV  (n_scf = 12, accepted)
ramp step   4: up U = 1.0000 eV  F+E_penalty+E_count = -150235.15876286 eV  (n_scf = 13, accepted)
ramp step   5: up U = 1.5000 eV  F+E_penalty+E_count = -150234.87253833 eV  (n_scf = 13, accepted)
ramp step   6: up U = 2.2500 eV  F+E_penalty+E_count = -150234.47149902 eV  (n_scf = 14, accepted)
ramp step   7: up U = 3.0000 eV  F+E_penalty+E_count = -150234.10093045 eV  (n_scf = 14, accepted)
ramp step   8: up U = 3.0200 eV  F+E_penalty+E_count = -150234.09143436 eV  (n_scf = 8, accepted)

The routes to the ground state at that U, polymorph S10. Each is named for its start, which the run is free to leave. The fillings tried have the nominal charge's count of electrons, or one within an electron of it. Where none of them beat the state that the search began with, an element's lowest filling is that state's
route                          E (eV)         gap (eV)  moments (μB)
lowest of all                  -150234.09417  0.021     Mn -4.19,+4.19,-4.19,+4.19
each element's lowest filling  -150234.08609  0.0       Mn +4.19,+4.19,+4.19,+4.19
Our code's search              -150234.09417  0.021     Mn -4.19,+4.19,-4.19,+4.19
U-ramping                      -150234.08609  0.0       Mn +4.19,+4.19,+4.19,+4.19

The state that goes on, after relaxation of the cell and atoms in r²SCAN+U+D4, polymorph S10
state      atoms  volume (Å³ an atom)  space group  E (eV)         gap (eV)  moments (μB)
filling 1  28     26.821               Pc           -150238.22848  0.093     Mn +4.24,+4.23,+4.24,+4.23

The primitive cell to which the supercells and wavevectors below refer, and its spins, polymorph S10
a =  -0.0008  -4.1329   0.0005  (Å; length 4.133)
b = -10.0886  -0.0018   0.0322  (Å; length 10.089)
c =  -1.5711   0.0017 -18.0062  (Å; length 18.075)
element  fractional position   moment (μB)
Mn       0.8276 0.6263 0.2248  +4.24
Mn       0.3278 0.8741 0.2753  +4.23
Mn       0.6744 0.1260 0.7249  +4.24
Mn       0.1737 0.3743 0.7752  +4.23

Collinear spin orders in r²SCAN+U, polymorph S10: the lowest 14 of 18, each against parallel spins in its own supercell (rows of the matrix on the primitive cell)
supercell    spins         above parallel (meV a primitive cell)  gap (eV)
101/010/002  uuuudddd      -24.952                                0.00
101/010/002  uuuddddu      -24.815                                0.00
101/010/002  uudddduu      -24.746                                0.00
101/011/003  uuuuududdudu  -18.313                                0.00
101/011/003  uuududduduuu  -17.887                                0.00
101/011/003  uuduududdudd  -17.528                                0.00
101/011/003  uuddudduduud  -17.097                                0.00
101/011/003  uudududddduu  -16.428                                0.00
101/011/003  uuuudududddd  -16.098                                0.00
101/011/003  uuddduuddduu  -15.432                                0.00
101/011/003  uuuuddduuddd  -15.099                                0.00
100/011/002  ududdudu      -6.158                                 0.01
100/011/002  udduduud      -5.900                                 0.02
100/010/001  udud          -5.129                                 0.00

The order that is called the lowest from here on, polymorph S10
uuuudddd in 101/010/002

Heisenberg fit, E = −Σ J s·s′ over pairs of unit spins within 9.5 Å, polymorph S10: 18 orders, rms energy 15.304 meV, rms miss of an order that is left out 1.245 meV
pair   distance (Å)  pairs a cell  J (meV)         error (meV)
Mn–Mn  3.42–3.43     4             -0.642          0.076
Mn–Mn  4.13–4.13     4             -2.770          0.064
Mn–Mn  6.77–6.78     4             0.004           0.063
Mn–Mn  7.84–7.84     4             not determined
Mn–Mn  8.27–8.27     4             not determined
Mn–Mn  8.83–8.83     2             not determined
Mn–Mn  9.12–9.12     2             not determined

Our DFT code, HSE06, polymorph S10, the lowest order, run in supercell 101/010/002
Crystal: 56 atoms, lattice volume = 1501.975 Å³
Magnetization: 0.0000 μB (404.0000 up, 404.0000 down)
Absolute magnetization: 39.5240 μB (∫|ρ↑−ρ↓|, with the PAW one-centre terms)
E sigma→0 (E₀):  -300018.104085 eV

Our DFT code, HSE06, polymorph S10, a rival (uuuddddu in 101/010/002), run in supercell 101/010/002
Crystal: 56 atoms, lattice volume = 1501.975 Å³
Magnetization: 0.0000 μB (404.0000 up, 404.0000 down)
Absolute magnetization: 39.5252 μB (∫|ρ↑−ρ↓|, with the PAW one-centre terms)
E sigma→0 (E₀):  -300018.103331 eV

Classical Monte Carlo on the fitted couplings, without anisotropy, polymorph S10. Those that aren't determined keep the damped fit's own values. The order parameter m is the root of the spins' share in their strongest wavevector, and the other columns are the largest cell's. χ is from the net moment's mean square with nothing subtracted, so in a cell with a net moment it grows with the cell
T (K)  m, 320 spins  m, 1344 spins  m, 2816 spins  C (k_B a spin)  χ (μB/T a spin)  net moment / saturation  wavevector
0.542  0.543         0.357          0.292          0.97            0.055            0.002                    0.5 0.375 0.75
0.719  0.539         0.352          0.293          1.07            0.0627           0.002                    0.5 0.375 0.25
0.955  0.513         0.340          0.279          0.99            0.0596           0.002                    0.5 0.25 0.25
1.27   0.510         0.327          0.277          1.15            0.0624           0.002                    0.5 0.125 0.75
1.68   0.517         0.325          0.263          0.88            0.0599           0.003                    0.5 0.25 0
2.08   0.512         0.321          0.262          0.96            0.0541           0.003                    0.5 0.375 0.25
2.76   0.501         0.304          0.244          0.80            0.0582           0.003                    0.5 0.125 0.5

Peaks in that Monte Carlo, polymorph S10
spins  peak of m's variance (K)  maximum of smoothed C (K)  its height (k_B a spin)
320    0.9                       7.97                       1.12
1344   0.97                      5.22                       1.09
2816   1.21                      1.27                       1.08
peak of m's variance for 8 sets of couplings drawn from the fit's errors, each cooled through half as many temperatures, 320 spins (K): 0.72, 4.82, 0.75, 2.08, 0.71, 0.74, 0.73, 1.73
their standard deviation (K): 1.43
m at the lowest temperature (0.542 K), from the smallest cell to the largest: 0.543, 0.357, 0.292
the largest cell's strongest wavevector at the 12 temperatures below the peak: 0.5 0.375 0.5 at 2; 0.5 0.25 0.25 at 2; 0.5 0.375 0.25 at 2; 0.5 0.375 0.75 at 1; others at 5
its highest m there: 0.308, too low to establish an order with one wavevector

The lowest order after its own relaxation in r²SCAN+U+D4, polymorph S10. A supercell has its own k-mesh, so this energy doesn't compare with the primitive cell's
state         atoms  volume (Å³ an atom)  space group  E (eV)         gap (eV)  moments (μB)
lowest order  56     26.827               Pc           -300476.51498  0.099     Mn +4.23,+4.23,+4.23,+4.22,-4.23,-4.23,-4.23,-4.22



Our DFT code, the lowest of the runs with spin–orbit coupling, polymorph S10. Fully relativistic potentials give this energy a zero of its own
Magnetization: |M| = 0.0000 μB,  M = (-0.0000, +0.0000, +0.0000) μB
E sigma→0 (E₀):  -300071.022622 eV
--- Hubbard shell moments (per corrected site; Tr N in electrons; μ in μ_B) ---
  shell 0 (Mn): Tr N=5.1971  μ_S=(+3.2828, -1.6026, +3.0490)  μ_L=(+0.0045, -0.0007, +0.0022)  μ=(+3.2873, -1.6033, +3.0512)
  shell 1 (Mn): Tr N=5.1976  μ_S=(+3.2820, -1.6021, +3.0483)  μ_L=(+0.0054, -0.0036, +0.0029)  μ=(+3.2874, -1.6057, +3.0512)
  shell 2 (Mn): Tr N=5.1973  μ_S=(+3.2824, -1.6023, +3.0488)  μ_L=(+0.0054, -0.0034, +0.0027)  μ=(+3.2878, -1.6058, +3.0515)
  shell 3 (Mn): Tr N=5.1972  μ_S=(+3.2822, -1.6023, +3.0485)  μ_L=(+0.0044, -0.0007, +0.0022)  μ=(+3.2866, -1.6030, +3.0507)
  shell 4 (Mn): Tr N=5.1971  μ_S=(-3.2828, +1.6026, -3.0490)  μ_L=(-0.0045, +0.0007, -0.0022)  μ=(-3.2873, +1.6033, -3.0512)
  (the other shells' lines are left out)

### Limits

An order is the lowest only among the collinear ones that were tried, and on the one state of the open shells that they started from. Any temperature is for classical spins with fitted couplings. For an open f shell that isn't half filled, those leave out the shell's large anisotropy, and the temperature is no prediction.

## Charges and bonding of MnAsTe4F in polymorph S10

It is one ordered structure, in space group P21.

Bader's analysis divides space at the surfaces across which the electron density has no gradient, so that each nucleus has a basin. The basins were found in the density of all electrons, rebuilt from the projector-augmented waves, with the weights of Yu and Trinkle in critic2. The smooth valence density was then added up in them, since a grid can't resolve the cusps at the nuclei.

The cell has 14 atoms, and these vectors in Å, which fix the axes x, y and z and all fractional coordinates: a₁ = (0.0000, -4.1448, 0.0000); a₂ = (-9.8647, 0.0000, -0.0707); a₃ = (4.2747, 0.0000, -9.0129). The density is that of r²SCAN+rVV10 in VASP at 600 eV, on a 6×3×3 mesh of k-points, and is tabulated on a grid of 72×180×180 points. A Hubbard U − J of 1.9 eV on the d shell of Mn is added, as calculated in VASP for this composition, chosen within the range tried to match HSE06's moment, and the structure is kept as it was relaxed, without a U and with the relaxation's own spins. The spins are parallel, as in the relaxation, which need not be the lowest order.

```
       N       E                     dE             d eps       ncg     rms          rms(c)
DAV:   1     0.131924333625E+04    0.13192E+04   -0.57592E+04 11730   0.365E+03
DAV:   2    -0.397866593149E+02   -0.13590E+04   -0.12598E+04 10875   0.125E+03
DAV:   3    -0.287275946616E+03   -0.24749E+03   -0.23681E+03 12330   0.303E+02
DAV:   4    -0.307702780324E+03   -0.20427E+02   -0.20070E+02 11940   0.803E+01
DAV:   5    -0.308546177162E+03   -0.84340E+00   -0.83891E+00 10710   0.174E+01
DAV:   6    -0.308656989470E+03   -0.11081E+00   -0.11075E+00 12405   0.763E+00    0.387E+01
DAV:   7    -0.274992762238E+03    0.33664E+02   -0.69375E+01 11925   0.981E+01    0.203E+01
DAV:   8    -0.275193939955E+03   -0.20118E+00   -0.70355E+00 12585   0.426E+01    0.153E+01
DAV:   9    -0.275835165588E+03   -0.64123E+00   -0.13487E+00 12960   0.122E+01    0.990E+00
DAV:  10    -0.275743086265E+03    0.92079E-01   -0.21146E+00 12945   0.166E+01    0.638E+00
DAV:  11    -0.276001040264E+03   -0.25795E+00   -0.42138E-01 11745   0.117E+01    0.301E+00
DAV:  12    -0.275999619477E+03    0.14208E-02   -0.16994E-01 12765   0.593E+00    0.142E+00
DAV:  13    -0.275998384012E+03    0.12355E-02   -0.56936E-02 11700   0.598E+00    0.637E-01
DAV:  14    -0.275997391225E+03    0.99279E-03   -0.31801E-02 12240   0.301E+00    0.340E-01
DAV:  15    -0.275997935513E+03   -0.54429E-03   -0.44389E-03 13470   0.603E-01    0.168E-01
DAV:  16    -0.275997784684E+03    0.15083E-03   -0.82362E-04 12525   0.524E-01    0.137E-01
DAV:  17    -0.275997653851E+03    0.13083E-03   -0.13939E-04 12465   0.187E-01    0.668E-02
DAV:  18    -0.275997512096E+03    0.14175E-03   -0.15994E-04 12030   0.123E-01    0.278E-02
DAV:  19    -0.275997491536E+03    0.20560E-04   -0.11319E-05  8280   0.314E-02    0.287E-02
DAV:  20    -0.275997507827E+03   -0.16291E-04   -0.10155E-05  7590   0.409E-02    0.195E-02
DAV:  21    -0.275997531487E+03   -0.23660E-04   -0.53670E-06  6960   0.323E-02    0.365E-03
DAV:  22    -0.275997534961E+03   -0.34744E-05   -0.28971E-06  5430   0.179E-02
   1 F= -.27599753E+03 E0= -.27599753E+03  d E =-.354059E-12  mag=     9.9999
```

This is critic2's table, with the atoms in order of atomic number. Volumes are in bohr³, each of 0.14818 Å³. The last column has the valence electrons in each basin, and the columns cp, ncp and mult, which label the sites, aren't used. Nor are Pop and Lap, the sums of the whole density and its Laplacian, which the cusps spoil.

```
* Integrated atomic properties
# Integrable properties 1 to 4
# Id   cp   ncp   Name  Z   mult     Volume            Pop             Lap          electrons
  1    1    1      F    9   --   8.55904225E+01  9.82318419E+00 -1.81855218E-02  7.85364302E+00
  2    2    1      F    9   --   8.55904225E+01  9.82318419E+00 -1.81855219E-02  7.85364302E+00
  3    3    2      Mn   25  --   8.48156776E+01  2.29645597E+01 -2.88255567E+01  1.36561952E+01
  4    4    2      Mn   25  --   8.48156776E+01  2.29645597E+01 -2.88255567E+01  1.36561952E+01
  5    5    3      As   33  --   1.48336244E+02  3.20453749E+01 -1.33179474E+00  1.48273066E+01
  6    6    3      As   33  --   1.48336244E+02  3.20453749E+01 -1.33179474E+00  1.48273066E+01
  7    7    4      Te   52  --   2.25589147E+02  5.05345110E+01  2.84300262E+00  6.23081600E+00
  8    8    5      Te   52  --   2.31578471E+02  6.76894492E+01  4.59138963E+01  6.08527109E+00
  9    9    6      Te   52  --   2.44058726E+02  5.09437580E+01 -1.64846277E+01  6.29950220E+00
  10   10   7      Te   52  --   2.27672377E+02  5.05335480E+01 -2.09673417E+00  6.04726671E+00
  11   11   5      Te   52  --   2.31578471E+02  6.76894492E+01  4.59138962E+01  6.08527109E+00
  12   12   4      Te   52  --   2.25589147E+02  5.05345110E+01  2.84300262E+00  6.23081600E+00
  13   13   6      Te   52  --   2.44058726E+02  5.09437580E+01 -1.64846277E+01  6.29950220E+00
  14   14   7      Te   52  --   2.27672377E+02  5.05335480E+01 -2.09673416E+00  6.04726671E+00
------------------------------------------------------------------------------------------------
  Sum                            2.49528213E+03  5.69068770E+02  1.83857374E-11  1.22000002E+02
```

critic2 took 4.7 s, reading the grids included, with 16 threads (AMD EPYC).

The basins hold 122.000 of the cell's 122 valence electrons, and fill 369.76 of its 369.76 Å³. An atom's charge is the valence count that the calculation gives it, less the electrons N in its basin. Its radius is that of a sphere of the basin's volume.

The moments are sums of VASP's spin density in soft-edged spheres round the atoms, as large as can be without overlapping (radii Mn 0.96 Å). They miss the spin between the spheres, so they can lie below VASP's projected moments.

| Site | Atoms | Fractional position | Valence | N | Charge (e) | Volume (Å³) | Radius (Å) | Moment in a sphere (μB) |
| --- | --- | --- | --- | --- | --- | --- | --- | --- |
| Mn | 2 | 0.826 0.550 0.648 | 15 | 13.656 | +1.344 | 12.57 | 1.44 | +4.19, +4.19 |
| Te1 | 2 | 0.715 0.377 0.080 | 6 | 6.231 | -0.231 | 33.43 | 2.00 | -0.01, -0.01 |
| Te2 | 2 | 0.291 0.151 0.350 | 6 | 6.085 | -0.085 | 34.32 | 2.02 | 0.00, 0.00 |
| Te3 | 2 | 0.737 0.255 0.630 | 6 | 6.300 | -0.300 | 36.17 | 2.05 | +0.01, +0.01 |
| Te4 | 2 | 0.281 0.993 0.874 | 6 | 6.047 | -0.047 | 33.74 | 2.00 | +0.02, +0.02 |
| As | 2 | 0.288 0.329 0.852 | 15 | 14.827 | +0.173 | 21.98 | 1.74 | +0.03, +0.03 |
| F | 2 | 0.326 0.541 0.585 | 7 | 7.854 | -0.854 | 12.68 | 1.45 | +0.09, +0.09 |

For an error bar the charges were found again in r²SCAN+U with lighter settings: 500 eV, a 3×1×1 mesh, a grid of 60×144×144 points and no rVV10.

```
* Integrated atomic properties
# Integrable properties 1 to 4
# Id   cp   ncp   Name  Z   mult     Volume            Pop             Lap          electrons
  1    1    1      F    9   --   8.55931168E+01  9.80045727E+00 -3.68878533E-01  7.85404336E+00
  2    2    1      F    9   --   8.55931168E+01  9.80045727E+00 -3.68878533E-01  7.85404336E+00
  3    3    2      Mn   25  --   8.38542297E+01  2.26556056E+01 -1.64499272E+00  1.36289097E+01
  4    4    2      Mn   25  --   8.38542297E+01  2.26556056E+01 -1.64499272E+00  1.36289097E+01
  5    5    3      As   33  --   1.49241576E+02  3.14591867E+01  2.57076416E+00  1.48462901E+01
  6    6    3      As   33  --   1.49241576E+02  3.14591867E+01  2.57076416E+00  1.48462901E+01
  7    7    4      Te   52  --   2.26281099E+02  5.06758175E+01 -1.13980480E+01  6.23535320E+00
  8    8    5      Te   52  --   2.31104357E+02  4.98817241E+01  2.86279034E+00  6.08544891E+00
  9    9    6      Te   52  --   2.44584387E+02  5.15308279E+01 -5.36079904E-01  6.32077066E+00
  10   10   7      Te   52  --   2.26982301E+02  5.83750044E+01  8.51444467E+00  6.02918445E+00
  11   11   5      Te   52  --   2.31104357E+02  4.98817241E+01  2.86279034E+00  6.08544891E+00
  12   12   4      Te   52  --   2.26281099E+02  5.06758175E+01 -1.13980480E+01  6.23535320E+00
  13   13   6      Te   52  --   2.44584387E+02  5.15308279E+01 -5.36079903E-01  6.32077066E+00
  14   14   7      Te   52  --   2.26982301E+02  5.83750044E+01  8.51444467E+00  6.02918445E+00
------------------------------------------------------------------------------------------------
  Sum                            2.49528213E+03  5.48757247E+02 -2.83026935E-11  1.22000001E+02
```

critic2 took 2.2 s, reading the grids included, with 16 threads (Intel(R) Xeon(R) Processor).

Then they were found with those settings in the hybrid HSE06, with no U.

```
       N       E                     dE             d eps       ncg     rms          rms(c)
DAV:   1    -0.861457920594E+02   -0.86146E+02   -0.39778E+00   900   0.134E+01    0.151E+00
DAV:   2    -0.861707949399E+02   -0.25003E-01   -0.18155E-01  1110   0.202E+00    0.117E+00
DAV:   3    -0.861634750199E+02    0.73199E-02   -0.94616E-03  1170   0.752E-01    0.864E-01
DAV:   4    -0.861600668994E+02    0.34081E-02   -0.35437E-03   990   0.354E-01    0.601E-01
DAV:   5    -0.861584769208E+02    0.15900E-02   -0.10360E-03   930   0.169E-01    0.432E-01
DAV:   6    -0.861575653464E+02    0.91157E-03   -0.31533E-04   720   0.105E-01    0.314E-01
DAV:   7    -0.861570593158E+02    0.50603E-03   -0.21632E-04   720   0.112E-01    0.228E-01
DAV:   8    -0.861567930658E+02    0.26625E-03   -0.14939E-04   720   0.975E-02    0.165E-01
DAV:   9    -0.861566572735E+02    0.13579E-03   -0.12218E-04   720   0.947E-02    0.119E-01
DAV:  10    -0.861565898334E+02    0.67440E-04   -0.88028E-05   720   0.805E-02    0.855E-02
DAV:  11    -0.861565578168E+02    0.32017E-04   -0.62901E-05   720   0.762E-02    0.608E-02
DAV:  12    -0.861565436690E+02    0.14148E-04   -0.44667E-05   720   0.646E-02    0.432E-02
DAV:  13    -0.861565382604E+02    0.54086E-05   -0.31144E-05   720   0.584E-02    0.307E-02
DAV:  14    -0.861565368689E+02    0.13915E-05   -0.20933E-05   660   0.500E-02
   1 F= -.86156537E+02 E0= -.86156537E+02  d E =-.911296E-55  mag=    10.0000
```

```
* Integrated atomic properties
# Integrable properties 1 to 4
# Id   cp   ncp   Name  Z   mult     Volume            Pop             Lap          electrons
  1    1    1      F    9   --   8.54793709E+01  9.80892227E+00 -4.53843192E-01  7.86218851E+00
  2    2    1      F    9   --   8.54793780E+01  9.80892272E+00 -4.53843205E-01  7.86218842E+00
  3    3    2      Mn   25  --   8.42264296E+01  2.26568373E+01 -1.25826994E+00  1.36301553E+01
  4    4    2      Mn   25  --   8.42264311E+01  2.26568372E+01 -1.25826879E+00  1.36301554E+01
  5    5    3      As   33  --   1.48906937E+02  3.14227019E+01  1.19517553E+00  1.48094760E+01
  6    6    3      As   33  --   1.48907003E+02  3.14227017E+01  1.19526023E+00  1.48094771E+01
  7    7    4      Te   52  --   2.26201825E+02  5.06905443E+01 -1.14033126E+01  6.25007081E+00
  8    8    5      Te   52  --   2.30537526E+02  4.98662678E+01  2.59112214E+00  6.07016274E+00
  9    9    6      Te   52  --   2.44897472E+02  5.15498754E+01 -6.82345317E-01  6.33983383E+00
  10   10   7      Te   52  --   2.27391489E+02  5.83838931E+01  1.00114752E+01  6.03811303E+00
  11   11   5      Te   52  --   2.30537524E+02  4.98662680E+01  2.59112855E+00  6.07016277E+00
  12   12   4      Te   52  --   2.26201830E+02  5.06905439E+01 -1.14033041E+01  6.25007084E+00
  13   13   6      Te   52  --   2.44897426E+02  5.15498744E+01 -6.82375041E-01  6.33983295E+00
  14   14   7      Te   52  --   2.27391490E+02  5.83838928E+01  1.00114006E+01  6.03811307E+00
------------------------------------------------------------------------------------------------
  Sum                            2.49528213E+03  5.48758083E+02 -1.29993794E-11  1.22000001E+02
```

The error bar is the root of the sum of the squares of the two changes in each element's mean. It covers the settings and the choice between these two functionals, and not the choice of how to divide space.

| Element | First run (e) | Lighter settings (e) | HSE06 (e) | ± |
| --- | --- | --- | --- | --- |
| Mn | +1.344 | +1.371 | +1.370 | 0.027 |
| Te | -0.166 | -0.168 | -0.175 | 0.007 |
| As | +0.173 | +0.154 | +0.191 | 0.041 |
| F | -0.854 | -0.854 | -0.862 | 0.008 |

Hirshfeld's rule divides space otherwise. It shares the density at each point among the atoms in proportion to their free, neutral densities, and usually gives smaller charges. Here it was applied to the smooth valence density of the first run.

```
* Integrated atomic properties
# Integrable properties 1 to 4
# Id   cp   ncp   Name  Z   mult     Volume            Pop             Lap          electrons
  1    1    1      F    9   --   5.61551417E+01  9.19181817E+00 -2.50052018E+00  7.22362216E+00
  2    2    1      F    9   --   5.61551417E+01  9.19181817E+00 -2.50052018E+00  7.22362216E+00
  3    3    2      Mn   25  --   1.47470023E+02  2.41100721E+01  2.70846609E+00  1.47643372E+01
  4    4    2      Mn   25  --   1.47470023E+02  2.41100721E+01  2.70846609E+00  1.47643372E+01
  5    5    3      As   33  --   1.59459813E+02  3.21722743E+01  8.53993467E-02  1.48817308E+01
  6    6    3      As   33  --   1.59459813E+02  3.21722743E+01  8.53993467E-02  1.48817308E+01
  7    7    4      Te   52  --   2.10462457E+02  5.03166249E+01 -9.20325122E-02  6.06815142E+00
  8    8    5      Te   52  --   2.23728745E+02  6.75663320E+01 -3.34642906E-02  5.97319766E+00
  9    9    6      Te   52  --   2.27019001E+02  5.06950938E+01 -1.16619336E-01  6.08968251E+00
  10   10   7      Te   52  --   2.23345884E+02  5.04821696E+01 -5.12291197E-02  5.99927900E+00
  11   11   5      Te   52  --   2.23728745E+02  6.75663320E+01 -3.34642911E-02  5.97319766E+00
  12   12   4      Te   52  --   2.10462457E+02  5.03166249E+01 -9.20325123E-02  6.06815142E+00
  13   13   6      Te   52  --   2.27019001E+02  5.06950938E+01 -1.16619336E-01  6.08968251E+00
  14   14   7      Te   52  --   2.23345884E+02  5.04821696E+01 -5.12291198E-02  5.99927900E+00
------------------------------------------------------------------------------------------------
  Sum                            2.49528213E+03  5.69068770E+02 -5.91472017E-10  1.22000002E+02
```

critic2 took 8.6 s, reading the grids included, with 16 threads (AMD EPYC).

| Element | Valence | Mean N | Hirshfeld charge (e) | Bader charge (e) |
| --- | --- | --- | --- | --- |
| Mn | 15 | 14.764 | +0.236 | +1.344 |
| Te | 6 | 6.033 | -0.033 | -0.166 |
| As | 15 | 14.882 | +0.118 | +0.173 |
| F | 7 | 7.224 | -0.224 | -0.854 |

The nominal charges are oxidation states that were assumed with the composition, and not calculated, so they need not be this structure's. Against them the mean Bader charges are Mn +1.34 for +4 (34%), Te -0.17 for -2 (8%), As +0.17 for +5 (3%) and F -0.85 for -1 (85%).

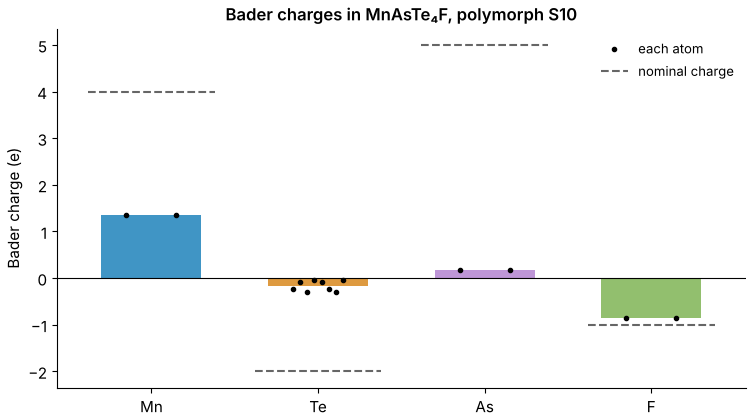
The Bader charge of each atom (dots) and each element's mean (bars), with the assumed nominal charges (dashed).

Neighbours are pairs with no third atom in the sphere that they span, and within 1.2 times either atom's nearest distance, with each distance scaled by the two covalent radii. A contact with under a fifth of the density of the densest one between the same elements is left out, as is one whose line dips twice. Along each pair's straight line the density of all electrons was interpolated, and its least value found. That lies close to the bond critical point of an unbent bond. It is low where closed shells touch, and higher where electrons are shared. Its place divides the distance into two radii.

| Pair | Distance (Å) | In the cell | Least density (e/Å³) | First radius (Å) | Second radius (Å) |
| --- | --- | --- | --- | --- | --- |
| Mn–F | 2.114 | 2 | 0.384 | 1.06 | 1.06 |
| Mn–F | 2.155 | 2 | 0.341 | 1.08 | 1.08 |
| Mn–F | 2.157 | 2 | 0.340 | 1.08 | 1.08 |
| Te1–As | 2.697 | 2 | 0.450 | 1.40 | 1.29 |
| Te3–As | 2.743 | 2 | 0.407 | 1.43 | 1.32 |
| Te1–As | 2.760 | 2 | 0.401 | 1.44 | 1.32 |
| Te3–As | 3.047 | 2 | 0.235 | 1.58 | 1.46 |
| Te1–As | 3.183 | 2 | 0.190 | 1.69 | 1.50 |
| Te2–Te4 | 2.909 | 2 | 0.367 | 1.48 | 1.43 |
| Te2–Te4 | 2.970 | 2 | 0.330 | 1.46 | 1.51 |
| Te2–Te3 | 3.137 | 2 | 0.247 | 1.54 | 1.60 |
| Te4–Te4 | 3.216 | 2 | 0.216 | 1.61 | 1.61 |
| Te2–Te3 | 3.422 | 2 | 0.143 | 1.71 | 1.71 |
| Mn–Te3 | 2.869 | 2 | 0.269 | 1.23 | 1.64 |
| Mn–Te2 | 2.945 | 2 | 0.238 | 1.24 | 1.71 |
| Mn–Te1 | 2.968 | 2 | 0.216 | 1.28 | 1.69 |

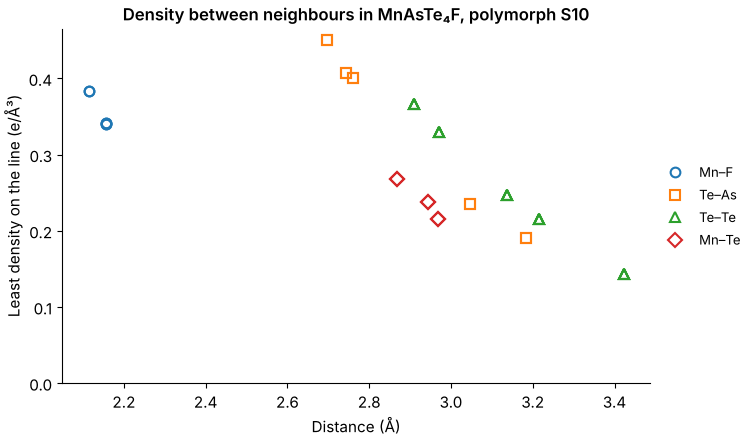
The least electron density on the straight line between each pair of neighbours, against their distance.

This is the density in e/Å³ along the densest contact of each pair of elements, against the share of the way from the first atom to the second.

| Share | Mn–F, 2.11 Å | Te–As, 2.70 Å | Te–Te, 2.91 Å | Mn–Te, 2.87 Å |
| --- | --- | --- | --- | --- |
| 0.15 | 20.7 | 24.4 | 19.9 | 11.9 |
| 0.20 | 12.5 | 8.97 | 6.32 | 4.54 |
| 0.25 | 6.25 | 3.04 | 2.1 | 1.65 |
| 0.30 | 2.91 | 1.32 | 0.978 | 0.676 |
| 0.35 | 1.38 | 0.789 | 0.622 | 0.363 |
| 0.40 | 0.708 | 0.586 | 0.468 | 0.276 |
| 0.45 | 0.445 | 0.491 | 0.393 | 0.274 |
| 0.50 | 0.384 | 0.453 | 0.367 | 0.314 |
| 0.55 | 0.449 | 0.458 | 0.384 | 0.391 |
| 0.60 | 0.642 | 0.512 | 0.45 | 0.513 |
| 0.65 | 1.03 | 0.619 | 0.599 | 0.708 |
| 0.70 | 1.76 | 0.845 | 0.954 | 1.1 |
| 0.75 | 3.08 | 1.49 | 2.09 | 2.29 |
| 0.80 | 5.36 | 4.17 | 6.33 | 6.75 |
| 0.85 | 8.87 | 16.8 | 19.8 | 20.7 |

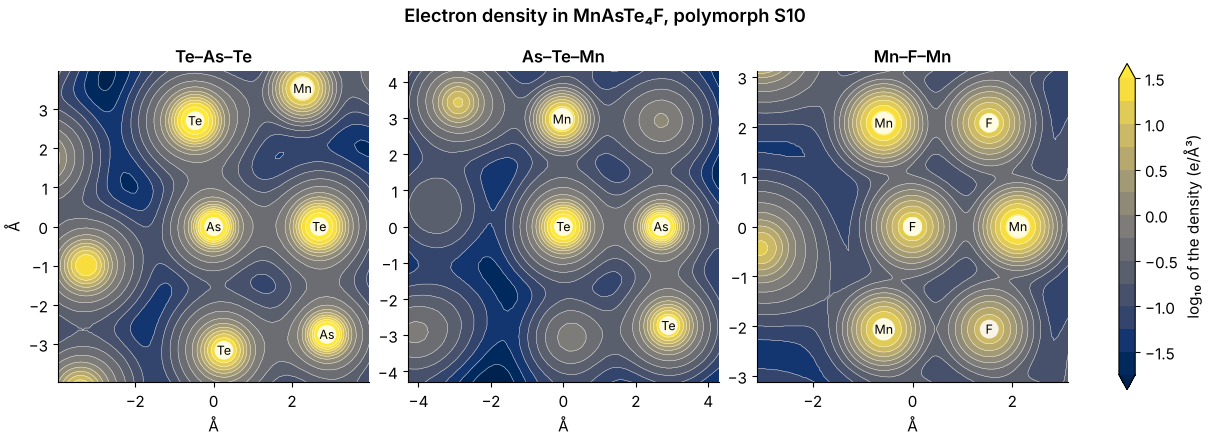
The density of all electrons in planes through Te–As–Te, As–Te–Mn and Mn–F–Mn, with contours a quarter of a decade apart. Atoms within 0.35 Å of a plane are labelled.

The electron localisation function, ELF, is near 1 where electrons pair, 0.5 in a uniform gas, and near 0 between closed shells. It was found from the smooth valence orbitals, as the mean of the two spins', on a grid of 28×60×60 points, so it is only qualitative near a nucleus, and means nothing inside the cores. These are its values along the same lines.

| Share | Mn–F | Te–As | Te–Te | Mn–Te |
| --- | --- | --- | --- | --- |
| 0.25 | 0.71 | 0.74 | 0.78 | 0.46 |
| 0.30 | 0.59 | 0.78 | 0.80 | 0.20 |
| 0.35 | 0.37 | 0.80 | 0.80 | 0.14 |
| 0.40 | 0.17 | 0.80 | 0.77 | 0.27 |
| 0.45 | 0.07 | 0.79 | 0.73 | 0.53 |
| 0.50 | 0.12 | 0.76 | 0.69 | 0.72 |
| 0.55 | 0.30 | 0.73 | 0.69 | 0.85 |
| 0.60 | 0.54 | 0.71 | 0.72 | 0.91 |
| 0.65 | 0.73 | 0.72 | 0.74 | 0.91 |
| 0.70 | 0.82 | 0.72 | 0.75 | 0.91 |
| 0.75 | 0.84 | 0.67 | 0.73 | 0.88 |

| Pair | Mean ELF where the density is least |
| --- | --- |
| Mn–F | 0.11 |
| Te–As | 0.59 |
| Te–Te | 0.51 |
| Mn–Te | 0.40 |

Its maxima above 0.6 that lie over 0.45 Å from every nucleus mark bonding pairs, lone pairs, or the closed outer shell of an anion or a cation. One this close to a heavy atom can lie inside its core. In a void with almost no density the function is unreliable. Those over 0.5 Å beyond the nearest atom's covalent radius aren't listed. This is the highest beside each site.

| Nearest site | ELF | Fractional position | Distance (Å) | Next nearest | Its distance (Å) |
| --- | --- | --- | --- | --- | --- |
| Te2 | 0.94 | 0.750 0.933 0.633 | 0.93 | Te4 | 2.95 |
| Te4 | 0.94 | 0.286 0.083 0.867 | 0.92 | As | 2.49 |
| Te3 | 0.94 | 0.750 0.150 0.617 | 0.99 | As | 2.97 |
| Te1 | 0.91 | 0.071 0.617 0.833 | 1.03 | Mn | 1.96 |
| F | 0.85 | 0.321 0.600 0.600 | 0.54 | Mn | 2.21 |
| As | 0.81 | 0.643 0.733 0.150 | 0.86 | Te3 | 2.73 |
| Mn | 0.72 | 0.286 0.467 0.400 | 0.47 | F | 1.68 |

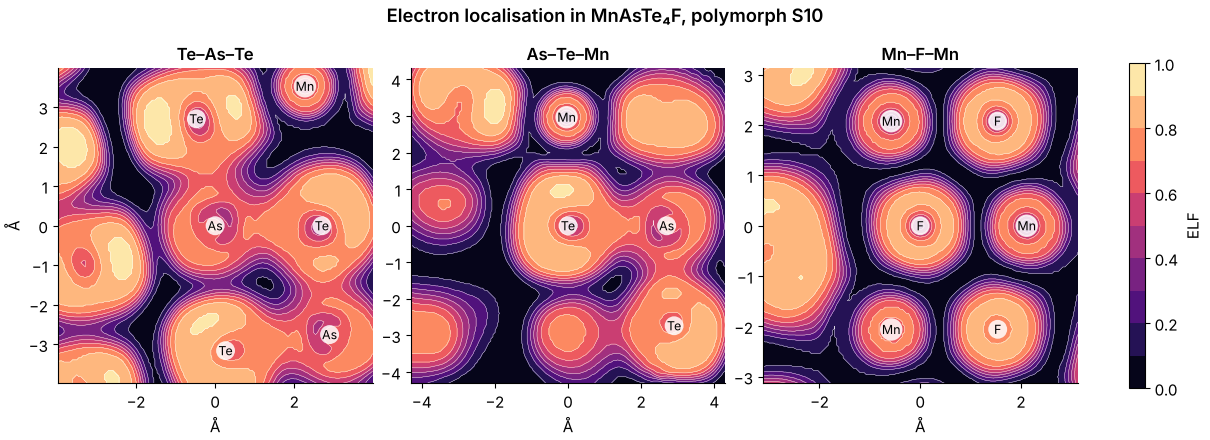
The electron localisation function of the valence electrons in planes through Te–As–Te, As–Te–Mn and Mn–F–Mn. Atoms within 0.35 Å of a plane are labelled, and values inside their cores mean nothing. Any specks or ragged edges where the density is low are numerical noise.

VASP averages an electron's electrostatic energy in the smooth density over a small sphere round each nucleus. Between atoms of one element, a lower energy tends to bind the core electrons more tightly. It isn't a core level, which also feels exchange and correlation, and the true shape of the atom's own shells inside its sphere. So calculated core levels can split by more or less. These are VASP's values in eV, with the atoms in order of atomic number.

```
 average (electrostatic) potential at core
       1-117.8371       2-117.8371       3 -94.0297       4 -94.0297       5 -37.2641
       6 -37.2641       7 -94.1886       8 -94.4938       9 -93.9140      10 -94.5266
      11 -94.4938      12 -94.1886      13 -93.9140      14 -94.5266
```

| Site | Energy at the core (eV) | Below the element's mean (eV) | Madelung potential of the Bader charges (V) | Of the nominal charges (V) |
| --- | --- | --- | --- | --- |
| Mn | -94.030 | 0.00 | -10.98 | -22.51 |
| Te1 | -94.189 | -0.09 | +2.68 | +32.47 |
| Te2 | -94.494 | +0.21 | +0.15 | +1.08 |
| Te3 | -93.914 | -0.37 | +1.95 | +19.68 |
| Te4 | -94.527 | +0.25 | -0.25 | -3.97 |
| As | -37.264 | 0.00 | -1.66 | -24.69 |
| F | -117.837 | 0.00 | +11.15 | +28.82 |

The Madelung potentials are Ewald sums over point charges at the other nuclei. A higher one binds electrons more tightly, but it leaves out the atom's own charge and the shapes of its neighbours, so it need not follow small shifts. Their energy, E = ½ Σ qV, is -1.84 eV per atom with the Bader charges and -24.34 with the nominal ones.

## Thermal expansion and heat capacity of polymorph S10

The phonons here are calculated in the learned interatomic potential that was used for the structure search.

A harmonic crystal doesn't expand. A real one does because its frequencies change with strain, so that straining it can lower the phonons' free energy at the cost of some elastic energy. Two routes are taken. The first expands to first order about the static structure, which gives every direction. The second finds the least of the free energy over several volumes, which also gives the bulk modulus against temperature, but it keeps the static shape of the cell at each volume. Neither includes the change of frequency that the phonons' own amplitudes bring.

### Polymorph S10

The structure (P2_1, 14 atoms) was taken from DFT and relaxed again in the learned potential, since phonons need a structure at rest in the forces that are used. Its volume went from 26.412 to 25.981 Å³ per atom, a change of −1.6%, and the furthest that an atom moved within the cell was 0.051 Å. The conventional cell is then a = 9.798, b = 4.117 and c = 10.005 Å, with α = 90.0°, β = 115.7° and γ = 90.0°.

The force constants come from moving each of the 14 atoms of the primitive cell by ±0.02 Å along three axes, in a supercell of 196 atoms whose shortest repeat is 18.1 Å. On a mesh of 18×8×8 wave vectors, which avoids Γ, the frequencies reach 11.96 THz and average 3.85 THz. As interpolated, the lowest is imaginary, at 0.44i THz, and the 0.17% of the modes that are imaginary or under 0.1 THz are left out of every sum.

The softest interpolated modes were calculated again in supercells that hold their wave vectors, which are given in the conventional cell's reciprocal axes.

| q | Atoms in the supercell | Lowest mode as interpolated (THz) | Calculated directly (THz) |
| --- | --- | --- | --- |
| (−1/2, 0, 0) | 28 | 0.45i | 0.74 |

The mesh's modes are spread as follows, per atom of the crystal. Each mode is divided among the elements by their shares of its kinetic energy.

| Frequency (THz) | All | F | Mn | As | Te |
| --- | --- | --- | --- | --- | --- |
| 0.00 to 0.40 | 0.0089 | 0.0002 | 0.0007 | 0.0010 | 0.0070 |
| 0.40 to 0.80 | 0.0420 | 0.0007 | 0.0024 | 0.0044 | 0.0345 |
| 0.80 to 1.20 | 0.1522 | 0.0015 | 0.0062 | 0.0163 | 0.1281 |
| 1.20 to 1.60 | 0.1988 | 0.0026 | 0.0169 | 0.0189 | 0.1605 |
| 1.60 to 1.99 | 0.2965 | 0.0035 | 0.0168 | 0.0399 | 0.2363 |
| 1.99 to 2.39 | 0.2960 | 0.0056 | 0.0201 | 0.0304 | 0.2399 |
| 2.39 to 2.79 | 0.2803 | 0.0055 | 0.0213 | 0.0257 | 0.2278 |
| 2.79 to 3.19 | 0.2121 | 0.0043 | 0.0192 | 0.0175 | 0.1710 |
| 3.19 to 3.59 | 0.1842 | 0.0058 | 0.0279 | 0.0119 | 0.1385 |
| 3.59 to 3.99 | 0.1324 | 0.0060 | 0.0155 | 0.0051 | 0.1059 |
| 3.99 to 4.39 | 0.1677 | 0.0091 | 0.0220 | 0.0488 | 0.0877 |
| 4.39 to 4.79 | 0.2386 | 0.0479 | 0.0825 | 0.0389 | 0.0693 |
| 4.79 to 5.19 | 0.1780 | 0.0400 | 0.0264 | 0.0586 | 0.0530 |
| 5.19 to 5.58 | 0.1613 | 0.0224 | 0.0193 | 0.0821 | 0.0375 |
| 5.58 to 5.98 | 0.0573 | 0.0144 | 0.0130 | 0.0214 | 0.0085 |
| 5.98 to 6.38 | 0.0558 | 0.0072 | 0.0410 | 0.0052 | 0.0024 |
| 6.38 to 6.78 | 0.0238 | 0.0049 | 0.0180 | 0.0005 | 0.0004 |
| 6.78 to 7.18 | 0.0238 | 0.0023 | 0.0209 | 0.0004 | 0.0003 |
| 7.58 to 7.98 | 0.0021 | 0.0018 | 0.0003 | 0.0000 | 0.0000 |
| 7.98 to 8.38 | 0.0534 | 0.0409 | 0.0114 | 0.0005 | 0.0006 |
| 8.38 to 8.77 | 0.0317 | 0.0248 | 0.0064 | 0.0002 | 0.0003 |
| 8.77 to 9.17 | 0.0382 | 0.0301 | 0.0076 | 0.0002 | 0.0003 |
| 9.17 to 9.57 | 0.0174 | 0.0138 | 0.0032 | 0.0001 | 0.0002 |
| 9.57 to 9.97 | 0.0079 | 0.0074 | 0.0005 | 0.0000 | 0.0000 |
| 9.97 to 10.37 | 0.0159 | 0.0143 | 0.0014 | 0.0000 | 0.0001 |
| 10.37 to 10.77 | 0.0079 | 0.0071 | 0.0008 | 0.0000 | 0.0000 |
| 10.77 to 11.17 | 0.0079 | 0.0071 | 0.0008 | 0.0000 | 0.0000 |
| 11.17 to 11.57 | 0.0198 | 0.0181 | 0.0016 | 0.0000 | 0.0001 |
| 11.57 to 11.97 | 0.0833 | 0.0789 | 0.0041 | 0.0001 | 0.0002 |

#### Heat capacity and entropy

With x = hν/kT, a mode adds k·x²eˣ/(eˣ − 1)² to the heat capacity, k[x/(eˣ − 1) − ln(1 − e⁻ˣ)] to the entropy, and hν/2 + kT ln(1 − e⁻ˣ) to the free energy. These are averaged over the mesh, and given per atom. The mean square frequency is 21.13 THz², which corresponds to a Debye temperature of (h/k)·√(5⟨ν²⟩/3) = 285 K.

| T (K) | Free energy (meV) | Energy (meV) | Entropy (k) | Cv (k) | Cv (J/(g K)) |
| --- | --- | --- | --- | --- | --- |
| 0 | 23.89 | 23.89 | 0.0000 | 0.0000 | 0.0000 |
| 30 | 23.58 | 24.58 | 0.3848 | 0.7541 | 0.0666 |
| 40 | 23.14 | 25.38 | 0.6505 | 1.1018 | 0.0973 |
| 50 | 22.46 | 26.46 | 0.9292 | 1.3980 | 0.1234 |
| 75 | 19.72 | 30.09 | 1.6049 | 1.9254 | 0.1700 |
| 100 | 15.60 | 34.61 | 2.2060 | 2.2437 | 0.1981 |
| 125 | 10.27 | 39.67 | 2.7299 | 2.4448 | 0.2158 |
| 150 | 3.88 | 45.09 | 3.1882 | 2.5780 | 0.2276 |
| 200 | −11.57 | 56.58 | 3.9540 | 2.7356 | 0.2415 |
| 250 | −29.98 | 68.56 | 4.5744 | 2.8199 | 0.2490 |
| 300 | −50.84 | 80.83 | 5.0932 | 2.8696 | 0.2533 |
| 350 | −73.77 | 93.27 | 5.5381 | 2.9011 | 0.2561 |
| 400 | −98.48 | 105.82 | 5.9270 | 2.9221 | 0.2580 |
| 450 | −124.78 | 118.44 | 6.2721 | 2.9369 | 0.2593 |
| 500 | −152.48 | 131.12 | 6.5821 | 2.9476 | 0.2602 |
| 600 | −211.59 | 156.58 | 7.1209 | 2.9618 | 0.2615 |
| 700 | −274.97 | 182.15 | 7.5781 | 2.9705 | 0.2622 |
| 800 | −342.03 | 207.77 | 7.9752 | 2.9761 | 0.2627 |
| 900 | −412.29 | 233.43 | 8.3259 | 2.9800 | 0.2631 |
| 1000 | −485.42 | 259.13 | 8.6401 | 2.9828 | 0.2633 |

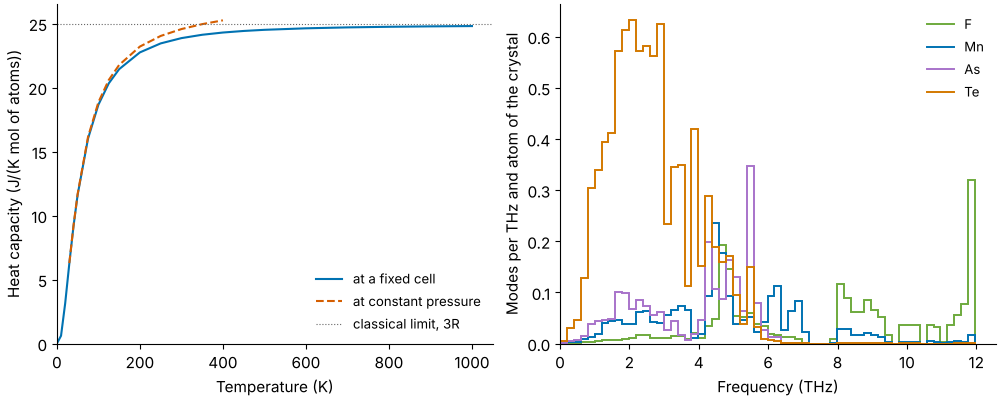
The lattice's heat capacity in S10 (left), and the density of the phonons from which it comes, divided among the elements by their shares of each mode's kinetic energy (right). The curve at constant pressure ends before the strain from warming passes 1.7% in the mean or 3% in one direction.

#### Stiffness

The cell was strained by ±0.6% in each of the six Voigt directions, with shears as engineering strains, and its atoms were relaxed each time. x, y and z are the Cartesian axes in which the conventional cell's unit vectors are a = (1.000, 0.000, −0.001), b = (0.000, 1.000, 0.000), c = (−0.432, 0.000, 0.902). Stresses are in GPa, and positive in tension.

| Strain | xx | yy | zz | yz | xz | xy | Energy (meV/atom) | Largest shift (Å) |
| --- | --- | --- | --- | --- | --- | --- | --- | --- |
| +xx | 0.317 | 0.059 | 0.045 | 0.000 | 0.012 | 0.000 | 0.157 | 0.015 |
| −xx | −0.347 | −0.063 | −0.051 | 0.000 | −0.013 | 0.000 | 0.167 | 0.015 |
| +yy | 0.059 | 0.435 | 0.264 | 0.000 | −0.004 | 0.000 | 0.213 | 0.011 |
| −yy | −0.056 | −0.381 | −0.229 | 0.000 | −0.009 | 0.000 | 0.172 | 0.021 |
| +zz | 0.047 | 0.263 | 0.477 | 0.000 | −0.029 | 0.000 | 0.234 | 0.011 |
| −zz | −0.043 | −0.194 | −0.451 | 0.000 | 0.017 | 0.000 | 0.223 | 0.016 |
| +yz | 0.004 | 0.040 | 0.017 | 0.230 | −0.008 | 0.017 | 0.114 | 0.020 |
| −yz | 0.004 | 0.037 | 0.015 | −0.232 | −0.007 | −0.016 | 0.114 | 0.019 |
| +xz | 0.012 | −0.005 | −0.031 | 0.000 | 0.048 | 0.000 | 0.024 | 0.005 |
| −xz | −0.013 | 0.003 | 0.030 | 0.000 | −0.048 | 0.000 | 0.023 | 0.005 |
| +xy | −0.001 | 0.000 | −0.001 | 0.006 | 0.000 | 0.042 | 0.021 | 0.007 |
| −xy | −0.001 | 0.000 | −0.001 | −0.006 | 0.000 | −0.042 | 0.021 | 0.007 |

Each column of the stiffness is the difference between two such stresses over 0.012. So C₁₁ = (0.317 − (−0.347))/0.012 = 55.3 GPa. Making the matrix symmetric and giving it the relaxed structure's symmetry changes no entry by more than 1.5 GPa.

| C (GPa) | xx | yy | zz | yz | xz | xy |
| --- | --- | --- | --- | --- | --- | --- |
| xx | 55.3 | 9.9 | 7.7 | 0.0 | 2.1 | 0.0 |
| yy | 9.9 | 68.0 | 39.6 | 0.0 | −0.1 | 0.0 |
| zz | 7.7 | 39.6 | 77.3 | 0.0 | −4.5 | 0.0 |
| yz | 0.0 | 0.0 | 0.0 | 38.5 | 0.0 | 1.9 |
| xz | 2.1 | −0.1 | −4.5 | 0.0 | 8.0 | 0.0 |
| xy | 0.0 | 0.0 | 0.0 | 1.9 | 0.0 | 7.0 |

Its least eigenvalue is 6.9 GPa, so it resists every strain. Its inverse is the compliance S, and one over the sum of S's upper left nine entries is the static bulk modulus under even pressure, 32.2 GPa.

#### Grüneisen parameters

The force constants were calculated again in each of the twelve strained cells. A mode with eigenvector e and angular frequency ω then has γᵢ = −⟨e|∂D/∂εᵢ|e⟩/(2ω²) = −∂ln ω/∂εᵢ, where D is the dynamical matrix, and its volume parameter is the mean of γ along x, y and z. The optical modes at Γ are these. Each tensor is given the relaxed structure's symmetry, since a supercell can have less. Modes within 0.005 THz share their mean. No separate long-range electric term is added to the phonons, so the splitting of longitudinal from transverse optical modes is missing at Γ and rough near it.

| Mode | THz | Mostly | γ xx | γ yy | γ zz | γ volume |
| --- | --- | --- | --- | --- | --- | --- |
| 4 | 0.94 | Te 90% | 1.03 | −0.94 | 4.64 | 1.57 |
| 5 | 1.16 | Te 80% | −0.62 | −1.72 | −1.05 | −1.13 |
| 6 | 1.36 | Te 92% | −0.42 | 1.31 | 3.53 | 1.47 |
| 7 | 1.41 | Te 76% | 0.02 | −0.77 | 1.92 | 0.39 |
| 8 | 1.57 | Te 80% | −1.19 | 0.79 | 2.13 | 0.58 |
| 9 | 1.66 | Te 87% | 0.25 | 0.84 | 1.99 | 1.02 |
| 10 | 1.84 | Mn 48% | −3.94 | 1.18 | −1.56 | −1.44 |
| 11 | 1.91 | Te 89% | 1.64 | 1.19 | 2.50 | 1.78 |
| 12 | 2.08 | Te 68% | −0.31 | −0.40 | 0.95 | 0.08 |
| 13 | 2.16 | Te 78% | 1.07 | 0.68 | 1.69 | 1.15 |
| 14 | 2.17 | Te 78% | 1.07 | 0.68 | 1.69 | 1.15 |
| 15 | 2.32 | Te 56% | 0.13 | 1.31 | 2.23 | 1.22 |
| 16 | 2.42 | Te 88% | 1.13 | 2.04 | 2.22 | 1.80 |
| 17 | 2.63 | Te 89% | 1.38 | 1.54 | 1.45 | 1.46 |
| 18 | 2.82 | Te 74% | 0.50 | −0.02 | 1.06 | 0.51 |
| 19 | 2.90 | Te 86% | 1.82 | 0.28 | 1.49 | 1.20 |
| 20 | 2.97 | Te 83% | 1.65 | 1.79 | 2.33 | 1.92 |
| 21 | 2.99 | Te 98% | 1.15 | 0.88 | 2.44 | 1.49 |
| 22 | 3.23 | Te 80% | 0.38 | −0.12 | 1.43 | 0.56 |
| 23 | 3.31 | Te 68% | −0.29 | 1.59 | 1.80 | 1.03 |
| 24 | 3.53 | Te 97% | −0.42 | 1.63 | 1.25 | 0.82 |
| 25 | 3.91 | Te 81% | 0.94 | 0.31 | 0.72 | 0.66 |
| 26 | 4.12 | Te 56% | 1.54 | −1.36 | 0.52 | 0.23 |
| 27 | 4.19 | Te 48% | −0.07 | −0.42 | −0.30 | −0.26 |
| 28 | 4.31 | Te 45% | −0.63 | 1.17 | 0.73 | 0.42 |
| 29 | 4.41 | Mn 45% | 1.64 | −0.93 | −0.02 | 0.23 |
| 30 | 4.53 | Te 36% | 0.13 | −0.01 | 1.75 | 0.62 |
| 31 | 4.57 | F 86% | 0.77 | −2.33 | −1.02 | −0.86 |
| 32 | 4.63 | Mn 62% | 2.65 | −0.46 | −0.23 | 0.65 |
| 33 | 4.83 | As 46% | −0.84 | 0.27 | 0.30 | −0.09 |
| 34 | 5.12 | Te 45% | 0.24 | 0.67 | 0.70 | 0.54 |
| 35 | 5.46 | As 56% | −0.60 | 0.82 | 0.48 | 0.24 |
| 36 | 5.50 | As 51% | −1.53 | 0.02 | −0.35 | −0.62 |
| 37 | 5.75 | F 41% | 0.20 | −0.60 | 0.06 | −0.11 |
| 38 | 6.26 | Mn 75% | −0.38 | 0.96 | 0.97 | 0.52 |
| 39 | 9.13 | F 77% | 0.32 | 5.79 | −0.52 | 1.86 |
| 40 | 9.33 | F 79% | 0.08 | −0.89 | 1.95 | 0.38 |
| 41 | 9.77 | F 94% | 0.17 | 0.39 | 1.82 | 0.79 |
| 42 | 11.86 | F 93% | 0.09 | 4.46 | 0.17 | 1.57 |

Over the whole mesh, with the branches numbered by frequency at each wave vector:

| Branch | Range (THz) | Mean γ | Its standard deviation | Heat capacity at 300 K (k) | Mostly |
| --- | --- | --- | --- | --- | --- |
| 1 | 0.44i to 1.08 | 2.72 | 2.88 | 0.928 | Te 85% |
| 2 | 0.19 to 1.30 | 2.11 | 1.15 | 0.998 | Te 84% |
| 3 | 0.36 to 1.59 | 1.33 | 0.68 | 0.997 | Te 81% |
| 4 | 0.85 to 1.64 | 0.95 | 0.71 | 0.996 | Te 81% |
| 5 | 1.05 to 1.74 | 0.88 | 0.66 | 0.996 | Te 80% |
| 6 | 1.11 to 1.78 | 0.96 | 0.53 | 0.995 | Te 79% |
| 7 | 1.32 to 1.89 | 0.91 | 0.41 | 0.994 | Te 79% |
| 8 | 1.52 to 1.95 | 1.04 | 0.38 | 0.993 | Te 80% |
| 9 | 1.67 to 2.05 | 1.21 | 0.29 | 0.993 | Te 83% |
| 10 | 1.82 to 2.14 | 1.16 | 0.32 | 0.992 | Te 85% |
| 11 | 1.89 to 2.22 | 1.25 | 0.33 | 0.991 | Te 85% |
| 12 | 1.98 to 2.33 | 0.97 | 0.41 | 0.990 | Te 83% |
| 13 | 2.07 to 2.45 | 1.21 | 0.43 | 0.989 | Te 78% |
| 14 | 2.16 to 2.48 | 1.18 | 0.38 | 0.988 | Te 76% |
| 15 | 2.25 to 2.55 | 1.35 | 0.32 | 0.987 | Te 76% |
| 16 | 2.31 to 2.69 | 1.27 | 0.46 | 0.986 | Te 80% |
| 17 | 2.45 to 2.80 | 1.11 | 0.34 | 0.985 | Te 83% |
| 18 | 2.63 to 2.87 | 1.11 | 0.30 | 0.984 | Te 84% |
| 19 | 2.74 to 2.96 | 1.30 | 0.32 | 0.983 | Te 84% |
| 20 | 2.85 to 3.02 | 1.21 | 0.35 | 0.982 | Te 85% |
| 21 | 2.96 to 3.33 | 1.24 | 0.25 | 0.979 | Te 71% |
| 22 | 3.16 to 3.43 | 1.15 | 0.20 | 0.977 | Te 73% |
| 23 | 3.27 to 3.62 | 1.10 | 0.36 | 0.975 | Te 75% |
| 24 | 3.43 to 3.73 | 0.81 | 0.34 | 0.973 | Te 69% |
| 25 | 3.86 to 4.01 | 0.81 | 0.07 | 0.968 | Te 90% |
| 26 | 3.92 to 4.22 | 0.34 | 0.40 | 0.966 | Te 72% |
| 27 | 4.20 to 4.38 | 0.02 | 0.20 | 0.962 | Te 47% |
| 28 | 4.25 to 4.49 | 0.11 | 0.14 | 0.960 | Te 45% |
| 29 | 4.39 to 4.62 | 0.34 | 0.15 | 0.958 | Mn 45% |
| 30 | 4.47 to 4.69 | 0.30 | 0.32 | 0.956 | Mn 44% |
| 31 | 4.58 to 4.88 | −0.30 | 0.24 | 0.954 | F 53% |
| 32 | 4.63 to 4.94 | 0.21 | 0.27 | 0.952 | Te 30% |
| 33 | 4.84 to 5.08 | 0.17 | 0.19 | 0.949 | As 41% |
| 34 | 5.01 to 5.41 | −0.02 | 0.29 | 0.945 | As 33% |
| 35 | 5.36 to 5.57 | −0.15 | 0.12 | 0.939 | As 54% |
| 36 | 5.46 to 5.67 | −0.14 | 0.10 | 0.937 | As 61% |
| 37 | 5.62 to 6.92 | 0.61 | 0.71 | 0.923 | Mn 48% |
| 38 | 6.10 to 7.00 | 0.76 | 0.20 | 0.917 | Mn 80% |
| 39 | 7.97 to 9.12 | 0.86 | 0.46 | 0.859 | F 76% |
| 40 | 7.99 to 9.42 | 0.55 | 0.18 | 0.853 | F 80% |
| 41 | 9.80 to 11.70 | 1.18 | 0.12 | 0.782 | F 91% |
| 42 | 11.74 to 11.96 | 1.34 | 0.14 | 0.746 | F 95% |

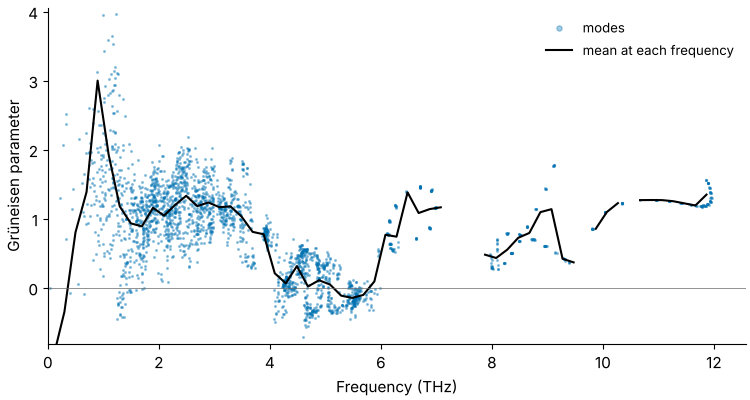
The volume Grüneisen parameters of 2,500 modes of S10 picked at random from the mesh, of which 26 lie outside the plot. A positive one softens as the crystal swells. Modes with a negative one hold 13.3% of the heat capacity at 300 K.

#### Expansion to first order

Warming at a fixed cell builds up a thermal pressure, positive in compression, whose slope with temperature is Σ c·γᵢ/V over the modes, where c is a mode's heat capacity. Letting the cell yield turns that into α = S·Σ c·γ/V. At 300 K, Cv = 2.8696 k per atom and V = 25.981 Å³ per atom, so Cv/V = 1.5249 MPa/K.

| Direction | γ, weighted by heat capacity | Thermal pressure's slope (MPa/K) | α (10⁻⁶/K) |
| --- | --- | --- | --- |
| xx | 0.366 | 0.558 | 1.27 |
| yy | 0.872 | 1.330 | −0.08 |
| zz | 1.391 | 2.121 | 33.69 |
| yz | 0.000 | 0.000 | 0.00 |
| xz | 0.473 | 0.721 | 108.85 |
| xy | 0.000 | 0.000 | 0.00 |

The first three add up to a volume coefficient of 34.9×10⁻⁶/K, and the shears are engineering strains. The tensor's principal values are −39.3, −0.1, 74.3×10⁻⁶/K. Zero-point motion alone swells the static cell by 0.28% in volume. The heat capacity at constant pressure adds T·V·α·C·α, which is 0.0850 k per atom at 300 K.

| T (K) | γ = αBV/Cv | α along a (10⁻⁶/K) | along b | along c | α volume | Volume over the static one (%) | Cp (J/(K mol of atoms)) |
| --- | --- | --- | --- | --- | --- | --- | --- |
| 30 | 1.022 | −1.44 | −3.57 | −8.41 | 12.71 | 0.298 | 6.287 |
| 40 | 0.965 | −0.87 | −3.60 | −10.12 | 17.54 | 0.313 | 9.197 |
| 50 | 0.914 | −0.38 | −3.69 | −11.33 | 21.07 | 0.333 | 11.684 |
| 75 | 0.829 | 0.40 | −3.74 | −13.07 | 26.33 | 0.393 | 16.135 |
| 100 | 0.788 | 0.76 | −3.36 | −13.85 | 29.15 | 0.462 | 18.850 |
| 125 | 0.767 | 0.93 | −2.76 | −14.23 | 30.92 | 0.538 | 20.589 |
| 150 | 0.755 | 1.02 | −2.15 | −14.43 | 32.11 | 0.617 | 21.763 |
| 200 | 0.744 | 1.08 | −1.17 | −14.63 | 33.57 | 0.781 | 23.201 |
| 250 | 0.739 | 1.10 | −0.51 | −14.73 | 34.38 | 0.951 | 24.028 |
| 300 | 0.737 | 1.11 | −0.08 | −14.78 | 34.87 | 1.125 | 24.566 |
| 350 | 0.735 | 1.11 | 0.21 | −14.81 | 35.18 | 1.300 | 24.951 |
| 400 | 0.734 | 1.11 | 0.41 | −14.83 | 35.39 | 1.476 | 25.249 |

Under 30 K the mesh is too coarse for the few modes that count. By 450 K the strain from warming has passed 1.7% in the mean or 3% in one direction, and a theory of first order gives no value.

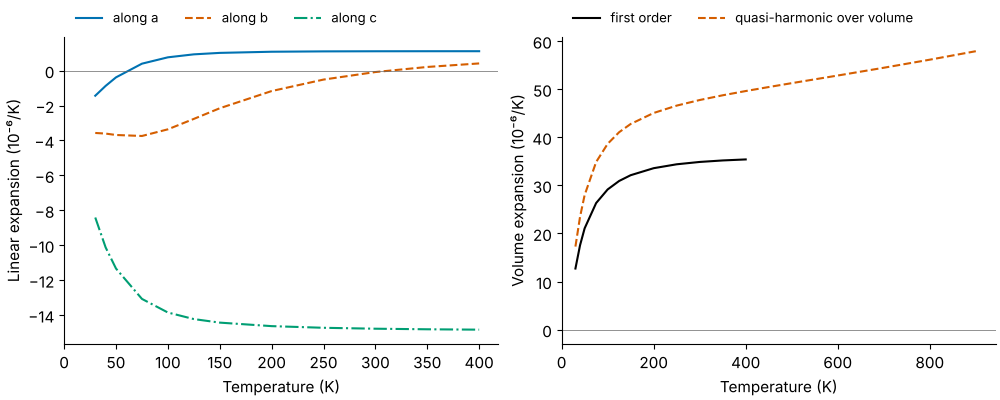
The coefficients of thermal expansion of S10, along the conventional cell's axes to first order (left) and of its volume (right). The first-order curves end before the strain from warming passes 1.7% in the mean or 3% in one direction. The quasi-harmonic curve ends where its least free energy leaves the volumes in the fit, or at 1,000 K.

#### The quasi-harmonic approximation over volume

At each of these volumes the cell's shape and the atoms were relaxed in the static potential, and the phonons were calculated again. Energies are in meV per atom, the static one being measured from the static minimum.

| Change (%) | Volume (Å³/atom) | Static energy | Static pressure (GPa) | Lowest mode (THz) | Mean (THz) | Phonons' free energy at 0 K | 300 K | 600 K | 900 K | In the fit |
| --- | --- | --- | --- | --- | --- | --- | --- | --- | --- | --- |
| −3.5 | 25.072 | 3.49 | 1.304 | 0.42i | 3.954 | 24.53 | −48.37 | −206.79 | −405.14 | no |
| −2.0 | 25.462 | 1.06 | 0.696 | 0.42i | 3.916 | 24.30 | −49.17 | −208.34 | −407.44 | yes |
| −1.0 | 25.721 | 0.25 | 0.317 | 0.43i | 3.883 | 24.09 | −50.04 | −210.05 | −410.00 | yes |
| 0.0 | 25.981 | 0.00 | 0.000 | 0.44i | 3.851 | 23.89 | −50.84 | −211.59 | −412.29 | yes |
| 1.0 | 26.241 | 0.26 | −0.323 | 0.44i | 3.827 | 23.74 | −51.44 | −212.76 | −414.04 | yes |
| 2.0 | 26.501 | 1.03 | −0.618 | 0.44i | 3.800 | 23.57 | −52.19 | −214.22 | −416.22 | yes |
| 3.5 | 26.890 | 3.03 | −1.013 | 0.46i | 3.761 | 23.34 | −53.29 | −216.37 | −419.42 | yes |
| 5.0 | 27.280 | 5.91 | −1.350 | 0.48i | 3.726 | 23.12 | −54.44 | −218.62 | −422.79 | yes |
| 7.0 | 27.800 | 10.90 | −1.709 | 0.51i | 3.680 | 22.83 | −56.06 | −221.75 | −427.40 | no |
| 9.5 | 28.449 | 18.49 | −2.016 | 0.53i | 3.631 | 22.54 | −56.97 | −223.02 | −428.84 | no |

Modes that are imaginary or under 0.1 THz are left out of the sums, and take their entropy with them. So the fit uses the longest run of volumes round the static one in which a real lowest mode keeps a third of its frequency, the share that is left out changes by under 0.05%, the cell relaxed, and the results lie on smooth curves.

The static energy is fitted by a third-order Birch–Murnaghan curve, which gives the calculated pressures within 0.02 GPa, and the phonons' free energy by a parabola, which misses it at 300 K by at most 0.098 meV per atom. Their sum F is least at the equilibrium volume. There B = V·∂²F/∂V², α = (∂s/∂V)/B with s the entropy, and Cp = Cv + T·V·B·α².

| T (K) | Volume (Å³/atom) | B (GPa) | α volume (10⁻⁶/K) | The same to first order | Cp (J/(K mol of atoms)) |
| --- | --- | --- | --- | --- | --- |
| 0 | 26.0603 | 32.4 | 0.0 | 0.0 | 0.000 |
| 50 | 26.0776 | 32.1 | 28.0 | 21.1 | 11.667 |
| 75 | 26.0985 | 31.9 | 34.9 | 26.3 | 16.078 |
| 100 | 26.1226 | 31.6 | 38.6 | 29.2 | 18.753 |
| 125 | 26.1485 | 31.4 | 41.1 | 30.9 | 20.455 |
| 150 | 26.1758 | 31.2 | 42.8 | 32.1 | 21.593 |
| 200 | 26.2336 | 30.8 | 45.1 | 33.6 | 22.964 |
| 250 | 26.2940 | 30.3 | 46.6 | 34.4 | 23.726 |
| 300 | 26.3559 | 29.9 | 47.7 | 34.9 | 24.201 |
| 350 | 26.4195 | 29.5 | 48.7 | 35.2 | 24.526 |
| 400 | 26.4845 | 29.0 | 49.6 | 35.4 | 24.765 |
| 450 | 26.5509 | 28.6 | 50.4 | none | 24.954 |
| 500 | 26.6187 | 28.1 | 51.3 | none | 25.111 |
| 600 | 26.7573 | 27.3 | 52.8 | none | 25.371 |
| 700 | 26.9015 | 26.4 | 54.5 | none | 25.592 |
| 800 | 27.0506 | 25.5 | 56.1 | none | 25.798 |
| 900 | 27.2052 | 24.7 | 57.9 | none | 26.000 |

By 1000 K the least free energy has left the volumes in the fit, and no value is given.

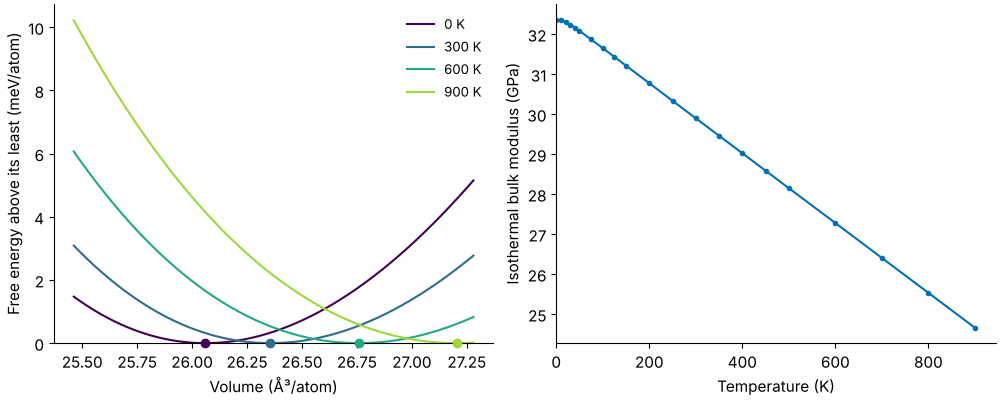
The fitted quasi-harmonic free energy of S10 against volume, each curve measured from its own lowest value, with a dot on each minimum that lies inside the range (left). The bulk modulus is the curvature at the minimum (right).

#### Error bars

A repeat of S10 in a supercell of 126 atoms had 0.60% of its interpolated modes imaginary beyond 0.3i THz, so it gives no value, and the results are sensitive to those settings.

The fit over volume was repeated without an outer volume.

| Fit | B (GPa) | α volume (10⁻⁶/K) |
| --- | --- | --- |
| All volumes | 29.90 | 47.75 |
| Without the smallest | 28.87 | 47.90 |
| Without the largest | 31.29 | 44.44 |

The potential was tested against r²SCAN+rVV10 (with parallel spins, and U = 1.90 eV on Mn, from the calculation of U) in a cell of 28 atoms of S10, at rest and with every atom moved at random by about 0.06 Å along each axis, one way and then the opposite way. The part of the forces that changes sign is harmonic, and the part that keeps its sign is anharmonic.

| Part | DFT's rms force (eV/Å) | The potential's over DFT's, by least squares | Rms miss |
| --- | --- | --- | --- |
| Harmonic | 0.3066 | 0.98 | 7% |
| Anharmonic | 0.0763 | 1.02 | 9% |

Scaling each set of constants to match DFT gives a further row. The expansion goes as the cubic constants over the square of the harmonic ones, γ as their plain ratio, B as the harmonic ones, and the entropy as −1.5R times their logarithm.

| Value | Source | Arithmetic | Change |
| --- | --- | --- | --- |
| Volume expansion, first order (10⁻⁶/K) | the two theories | 47.75 − 34.87 | 12.88 |
| Volume expansion, first order (10⁻⁶/K) | the potential against DFT | 34.87 × (0.98²/1.02 − 1) | −2.04 |
| Volume expansion, quasi-harmonic over volume (10⁻⁶/K) | the two theories | 34.87 − 47.75 | −12.88 |
| Volume expansion, quasi-harmonic over volume (10⁻⁶/K) | the fit's range | 44.44 − 47.75 | −3.31 |
| Volume expansion, quasi-harmonic over volume (10⁻⁶/K) | the potential against DFT | 47.75 × (0.98²/1.02 − 1) | −2.79 |
| Grüneisen parameter, αBV/Cv | the two theories | 12.88 × 0.0211, which is BV/Cv in 10⁶ K | 0.27 |
| Grüneisen parameter, αBV/Cv | the potential against DFT | 0.74 × (0.98/1.02 − 1) | −0.03 |
| Cp (J/(K mol of atoms)) | the expansion's bar | 2 × 13.04/113.65 × 0.71, which is Cp − Cv; 113.65 is the sum of the principal expansions without their signs | 0.16 |
| Vibrational entropy (J/(K mol of atoms)) | the potential against DFT | 1.5R × ln 0.98 | −0.25 |
| Static bulk modulus (GPa) | the potential against DFT | 32.22 × (1/0.98 − 1) | 0.66 |
| Bulk modulus, quasi-harmonic over volume (GPa) | the fit's range | 31.29 − 29.90 | 1.39 |
| Bulk modulus, quasi-harmonic over volume (GPa) | the potential against DFT | 29.90 × (1/0.98 − 1) | 0.61 |

A value's bar is the root of the sum of the squares of its changes, and at least one in the last place that is printed.

### The polymorph's values

| At 300 K | Value | Error bar | The bar covers |
| --- | --- | --- | --- |
| Volume expansion, first order (10⁻⁶/K) | 34.9 | ±13.0 | the two theories; the potential against DFT |
| Volume expansion, quasi-harmonic over volume (10⁻⁶/K) | 47.7 | ±13.6 | the two theories; the fit's range; the potential against DFT |
| Grüneisen parameter, αBV/Cv | 0.74 | ±0.27 | the two theories; the potential against DFT |
| Cp (J/(K mol of atoms)) | 24.57 | ±0.16 | the expansion's bar |
| Vibrational entropy (J/(K mol of atoms)) | 42.35 | ±0.25 | the potential against DFT |
| Static bulk modulus (GPa) | 32.2 | ±0.7 | the potential against DFT |
| Bulk modulus, quasi-harmonic over volume (GPa) | 29.9 | ±1.5 | the fit's range; the potential against DFT |
| Cp (J/(g K)) | 0.261 | ±0.002 | the expansion's bar |
| Debye temperature of the hot limit, from the mean square frequency (K) | 285 | not calculated | nothing |

The linear expansion of S10 at 300 K, to first order and in 10⁻⁶/K, is:

| Run | Along a | Along b | Along c | Least principal value | Middle | Greatest |
| --- | --- | --- | --- | --- | --- | --- |
| Main | 1.1 | −0.1 | −14.8 | −39.3 | −0.1 | 74.3 |

As a test, six supercells were drawn from the harmonic phonons' own distribution of displacements, with zero-point motion. This is the rms force that the harmonic constants miss in them, as a share of the whole, at the first of 100, 300 and 600 K where it passes 40%. A large share need not shift an element's mean frequency much.

| T (K) | All atoms of S10 | F | Mn | As | Te |
| --- | --- | --- | --- | --- | --- |
| 600 | 53% | 40% | 42% | 53% | 58% |

No bar covers anharmonicity beyond the quasi-harmonic level or the functional's error. The test against DFT enters only as overall ratios of the forces in a fixed cell, and strains nothing, so the potential's error can be far over these bars, most of all in the bulk modulus. A repeat of S10 in a supercell of 126 atoms had 0.60% of its interpolated modes imaginary beyond 0.3i THz, so it gives no value, and the results are sensitive to those settings. With the force constants interpolated between the supercell's own wave vectors, S10 has imaginary modes down to 0.46i THz, which are left out of any sum that meets them. At q = (−1/2, 0, 0) in the conventional cell's reciprocal axes, interpolation gives 0.45i THz, and a supercell that holds that wave vector gives 0.74 THz. So that mode is an artefact of the interpolation. False softness tends to overstate the atoms' thermal motion, and makes other values that hang on the lowest modes less sure. The potential has no spins, so magnetic order, its heat capacity and its coupling to the lattice are left out. In S10 53% of the rms force at 600 K isn't harmonic, so its values at that temperature and above are rough. No separate long-range electric term is added to the phonons, so the splitting of longitudinal from transverse optical modes is missing at Γ and rough near it. Values above room temperature assume that the phase survives.



## Inelastic neutron scattering of polymorph S10

The phonons here are calculated in the learned interatomic potential that was used for the structure search.

A neutron that creates a phonon loses that phonon's energy, so the scattering at each momentum transfer Q maps the spectrum. For one mode of angular frequency ω and eigenvector e, the strength is |Σ b·exp(−Q·U·Q/2)·(Q·e)/√m|²·(n + 1)·ħ/(2ω). Σ runs over the primitive cell's N atoms, b is the natural element's coherent scattering length in pymatgen's table, U the atom's mean square displacement, m its mass and n the mode's occupation. The dynamical matrix is taken at Q with the atoms' positions in its phases, so e already holds the phase factor through which the atoms interfere. S(Q, E) is the sum of the strengths in an energy bin, averaged over the directions of Q, and divided by N and by the bin's width. Modes under 0.1 THz are left out.

### Polymorph S10

The phonons are the learned potential's, from a supercell of 196 atoms. In each of 40 shells of Q, 0.25 1/Å thick, 100 vectors were drawn at random. The table gives S(Q, E) in thousandths of fm² per meV and atom, averaged over ranges of Q in 1/Å. Empty rows are skipped. Below the optical modes the scattering comes from few of the vectors, and is the least sure. Warming fills the low modes, but its thermal factor also weakens every one-phonon line, so the warm spectrum can lie under the cold one at high energies.

| Energy (meV) | 20 K, Q 0 to 2 | 20 K, Q 2 to 4 | 20 K, Q 4 to 6 | 20 K, Q 6 to 8 | 20 K, Q 8 to 10 | 300 K, Q 2 to 10 |
| --- | --- | --- | --- | --- | --- | --- |
| 0.0 to 1.3 | 0.5 | 38.2 | 40.8 | 107.4 | 109.6 | 444.4 |
| 1.3 to 2.6 | 1.2 | 23.5 | 66.0 | 123.6 | 173.2 | 409.0 |
| 2.6 to 3.9 | 2.8 | 43.8 | 102.1 | 213.0 | 255.1 | 471.8 |
| 3.9 to 5.1 | 4.3 | 48.9 | 123.2 | 222.7 | 367.1 | 456.3 |
| 5.1 to 6.4 | 4.5 | 47.7 | 118.2 | 201.7 | 315.0 | 360.1 |
| 6.4 to 7.7 | 4.5 | 49.4 | 129.5 | 235.6 | 346.9 | 345.4 |
| 7.7 to 9.0 | 5.4 | 44.7 | 118.6 | 213.2 | 325.7 | 282.0 |
| 9.0 to 10.3 | 5.5 | 39.0 | 107.8 | 191.5 | 296.7 | 232.8 |
| 10.3 to 11.6 | 4.7 | 29.0 | 79.3 | 139.9 | 213.9 | 153.0 |
| 11.6 to 12.9 | 3.3 | 21.5 | 57.8 | 102.8 | 150.7 | 104.7 |
| 12.9 to 14.2 | 2.8 | 16.6 | 47.5 | 79.1 | 119.6 | 76.9 |
| 14.2 to 15.4 | 2.7 | 11.6 | 36.0 | 60.7 | 89.6 | 54.4 |
| 15.4 to 16.7 | 1.9 | 10.2 | 26.8 | 47.3 | 75.0 | 37.5 |
| 16.7 to 18.0 | 2.8 | 16.6 | 43.7 | 79.7 | 116.9 | 60.0 |
| 18.0 to 19.3 | 3.7 | 26.7 | 72.0 | 126.7 | 180.1 | 90.9 |
| 19.3 to 20.6 | 4.9 | 29.2 | 76.2 | 126.4 | 196.3 | 91.5 |
| 20.6 to 21.9 | 2.8 | 13.3 | 34.2 | 55.2 | 89.1 | 39.4 |
| 21.9 to 23.2 | 3.5 | 18.6 | 49.4 | 89.6 | 128.6 | 55.3 |
| 23.2 to 24.4 | 1.5 | 7.1 | 18.1 | 29.1 | 36.8 | 18.1 |
| 24.4 to 25.7 | 0.7 | 3.9 | 10.8 | 18.8 | 29.5 | 12.6 |
| 25.7 to 27.0 | 0.4 | 2.4 | 5.9 | 12.0 | 18.8 | 7.9 |
| 27.0 to 28.3 | 0.2 | 1.6 | 5.5 | 7.5 | 11.9 | 5.4 |
| 28.3 to 29.6 | 0.1 | 1.0 | 3.9 | 5.1 | 9.5 | 3.8 |
| 32.2 to 33.4 | 0.3 | 4.7 | 11.5 | 16.6 | 30.9 | 11.5 |
| 33.4 to 34.7 | 0.4 | 6.2 | 15.1 | 25.5 | 41.3 | 15.9 |
| 34.7 to 36.0 | 0.3 | 5.9 | 11.6 | 27.0 | 30.6 | 13.5 |
| 36.0 to 37.3 | 0.3 | 5.9 | 12.1 | 22.9 | 28.8 | 12.6 |
| 37.3 to 38.6 | 0.4 | 5.7 | 9.7 | 20.7 | 27.0 | 11.2 |
| 38.6 to 39.9 | 0.2 | 1.5 | 3.2 | 7.7 | 9.2 | 3.6 |
| 39.9 to 41.2 | 0.2 | 1.5 | 4.2 | 7.3 | 10.1 | 3.9 |
| 41.2 to 42.5 | 0.2 | 1.8 | 3.9 | 8.0 | 11.9 | 4.1 |
| 42.5 to 43.7 | 0.2 | 1.5 | 2.8 | 6.1 | 9.4 | 3.2 |
| 43.7 to 45.0 | 0.2 | 1.5 | 3.4 | 6.6 | 7.5 | 3.2 |
| 45.0 to 46.3 | 0.3 | 1.3 | 3.8 | 7.5 | 10.4 | 3.8 |
| 46.3 to 47.6 | 0.5 | 1.9 | 5.5 | 11.1 | 15.4 | 5.5 |
| 47.6 to 48.9 | 0.9 | 3.4 | 9.7 | 16.4 | 29.2 | 9.5 |
| 48.9 to 50.2 | 2.1 | 9.4 | 23.2 | 46.1 | 64.3 | 23.8 |

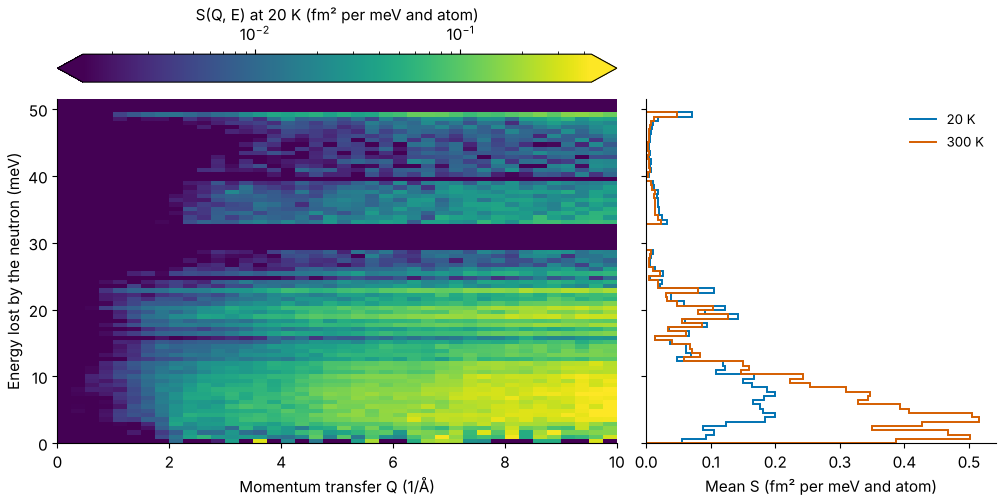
The coherent one-phonon scattering by a powder of S10 at 20 K (left, on a logarithmic scale), and its mean over Q from 2 to 10 1/Å at two temperatures (right). The speckle comes from sampling 100 vectors in each shell of Q.

These are the peaks of the mean spectrum at 20 K. A peak is a bin, 0.64 meV wide, that stands over three combined standard errors above the dip between it and any higher one. The search starts after the first bin that lies wholly above 0.1 THz, and at most the ten highest are listed.

| Energy (meV) | THz | S (fm² per meV and atom) | Standard error of S over ten batches of directions |
| --- | --- | --- | --- |
| 4.2 | 1.01 | 0.1995 | ±0.0088 |
| 7.4 | 1.79 | 0.1990 | ±0.0043 |
| 10.0 | 2.41 | 0.1673 | ±0.0037 |
| 11.3 | 2.72 | 0.1227 | ±0.0023 |
| 13.2 | 3.19 | 0.0695 | ±0.0017 |
| 17.7 | 4.28 | 0.0935 | ±0.0019 |
| 19.0 | 4.59 | 0.1430 | ±0.0043 |
| 20.3 | 4.90 | 0.1228 | ±0.0039 |
| 22.8 | 5.52 | 0.1048 | ±0.0026 |
| 49.2 | 11.90 | 0.0715 | ±0.0029 |

### Limits

As a test, six supercells were drawn from the harmonic phonons' own distribution of displacements, with zero-point motion. This is the rms force that the harmonic constants miss in them, as a share of the whole, at the first of 100, 300 and 600 K where it passes 40%. A large share need not shift an element's mean frequency much.

| T (K) | All atoms of S10 | F | Mn | As | Te |
| --- | --- | --- | --- | --- | --- |
| 600 | 53% | 40% | 42% | 53% | 58% |

The bars cover the sampling alone. Incoherent scattering, absorption, scattering by several phonons and the modes' widths are left out, as is which Q and E an instrument can reach. With the force constants interpolated between the supercell's own wave vectors, S10 has imaginary modes down to 0.46i THz, which are left out of any sum that meets them. At q = (−1/2, 0, 0) in the conventional cell's reciprocal axes, interpolation gives 0.45i THz, and a supercell that holds that wave vector gives 0.74 THz. So that mode is an artefact of the interpolation. False softness tends to overstate the atoms' thermal motion, and makes other values that hang on the lowest modes less sure. In S10 53% of the rms force at 600 K isn't harmonic, so its values at that temperature and above are rough. No separate long-range electric term is added to the phonons, so the splitting of longitudinal from transverse optical modes is missing at Γ and rough near it. The potential has no spins, and magnetic scattering is left out.

## Powder patterns and thermal motion of polymorph S10

DFT here is VASP in r²SCAN+rVV10.

The phonons here are calculated in the learned interatomic potential that was used for the structure search.

A powder pattern is how a laboratory would recognise the phase. The lines' places follow from the cell by Bragg's law, λ = 2d sin θ, and their strengths from the structure factor F = Σ f·exp(−2π² g·U·g)·exp(2πi g·r), summed over the atoms. Here g is the reciprocal vector of length 1/d, r an atom's place, U its tensor of mean square displacements, and f its scattering strength. For X-rays f starts at the atomic number and falls with sin θ/λ, and for neutrons it's a fixed length, which doesn't grow with the atomic number. Both come from standard tables for neutral, natural atoms. The wavelength is set to λ = 1.5406 Å (copper Kα₁) throughout.

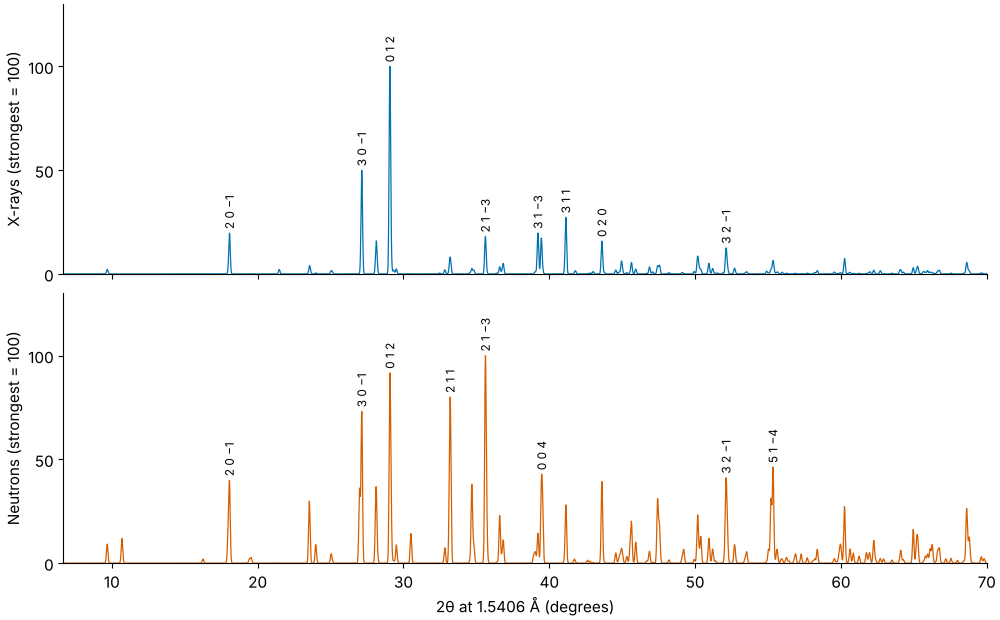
The calculated powder pattern of S10, for X-rays (top) and neutrons (bottom). Lines are given a full width of 0.12°, and some strong peaks are labelled, in the conventional cell of S10, by the reflection that adds the most at their top.

### Polymorph S10

DFT's static cell, in P2_1, has a = 9.865, b = 4.145 and c = 9.975 Å, with α = 90.0°, β = 115.0° and γ = 90.0°. The thermal strain comes from the learned potential's phonons in twelve strained cells. To first order it is the elastic compliance times Σ E·γ/V, where E is a mode's energy with its zero-point part, γ its Grüneisen tensor and V the volume. At 300 K that gives 0.03%, 0.08% and −0.45% along a, b and c. The cell then has a = 9.872, b = 4.148 and c = 9.932 Å, with α = 90.0°, β = 113.2° and γ = 90.0°, which is 1.1% larger in volume. The fractional coordinates are left as DFT's.

#### Thermal motion

An atom of mass m has U = Σ E·e·e*/(m·ω²), averaged over the mesh's wave vectors and summed over the branches, where E is a mode's energy with its zero-point part and e the atom's part of its eigenvector. These come from the learned potential's harmonic phonons, on a mesh of 18×8×8. A finite mesh misses a little of the longest waves' motion. At 300 K the distinct sites have the following, in Å², with B = 8π²U for the mean.

| Element and Wyckoff letter | x | y | z | Least U | Middle | Greatest | Mean U | B |
| --- | --- | --- | --- | --- | --- | --- | --- | --- |
| F a | 0.4594 | 0.1737 | 0.4148 | 0.0106 | 0.0160 | 0.0254 | 0.0173 | 1.37 |
| Mn a | 0.4496 | 0.6739 | 0.3517 | 0.0110 | 0.0156 | 0.0225 | 0.0164 | 1.29 |
| As a | 0.6706 | 0.2123 | 0.1478 | 0.0148 | 0.0177 | 0.0209 | 0.0178 | 1.40 |
| Te a | 0.6228 | 0.7854 | 0.9199 | 0.0126 | 0.0141 | 0.0194 | 0.0154 | 1.21 |
| Te a | 0.8490 | 0.2090 | 0.6496 | 0.0140 | 0.0167 | 0.0319 | 0.0209 | 1.65 |
| Te a | 0.7452 | 0.7634 | 0.3697 | 0.0135 | 0.0137 | 0.0206 | 0.0159 | 1.26 |
| Te a | 0.0069 | 0.2194 | 0.1260 | 0.0146 | 0.0157 | 0.0286 | 0.0197 | 1.55 |

| T (K) | Mean U of F | Mean U of Mn | Mean U of As | Mean U of Te |
| --- | --- | --- | --- | --- |
| 0 | 0.0044 | 0.0026 | 0.0023 | 0.0019 |
| 100 | 0.0073 | 0.0061 | 0.0064 | 0.0063 |
| 200 | 0.0121 | 0.0111 | 0.0120 | 0.0121 |
| 300 | 0.0173 | 0.0164 | 0.0178 | 0.0180 |
| 400 | 0.0227 | 0.0217 | 0.0236 | 0.0239 |
| 600 | 0.0336 | 0.0324 | 0.0353 | 0.0358 |
| 900 | 0.0502 | 0.0485 | 0.0529 | 0.0536 |

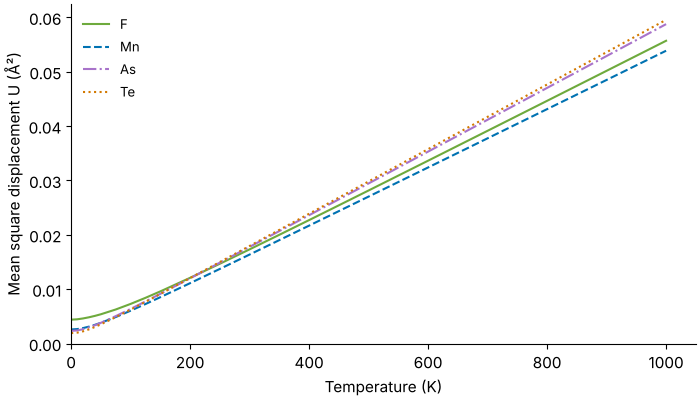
The harmonic mean square displacement along one direction in S10, averaged over directions and over each element's atoms. What remains at 0 K is zero-point motion.

#### The strongest X-ray line, worked through

For 0 1 2, d = 3.0697 Å, so 2θ = 29.07° and sin θ/λ = 0.1629 per Å. Each element's sum is over its atoms in the calculated cell of 14, and holds their phases and thermal factors.

| Element | f (electrons) | Sum, real part | Imaginary part |
| --- | --- | --- | --- |
| F | 7.35 | −1.514 | 0.788 |
| Mn | 20.29 | 1.653 | −0.857 |
| As | 27.74 | 1.802 | −0.437 |
| Te | 43.99 | 7.179 | −0.313 |

Adding f times each sum gives |F| = 390.0 electrons. The line's strength is |F|² times the number of equivalent reflections, 4, times the Lorentz and polarisation factor (1 + cos²2θ)/(sin²θ·cos θ) = 28.9. Neutrons have the same form without the factor 1 + cos²2θ.

#### Lines

From 2θ = 3.1° to 70°, 149 distinct reflections reach 1% of the strongest for X-rays or for neutrons. Reflections that overlap are listed apart.

| h k l | d (Å) | 2θ (°) | Equivalents | X-ray F (electrons) | X-ray strength (strongest = 100) | Neutron F (fm) | Neutron strength (strongest = 100) |
| --- | --- | --- | --- | --- | --- | --- | --- |
| 0 0 1 | 9.1289 | 9.68 | 2 | 25.6 | 2.1 | 6.1 | 9.6 |
| 1 0 −1 | 8.2670 | 10.69 | 2 | 3.1 | 0.0 | 7.7 | 12.6 |
| 1 0 1 | 5.4507 | 16.25 | 2 | 0.5 | 0.0 | 4.8 | 2.1 |
| 1 0 −2 | 4.9316 | 17.97 | 2 | 26.5 | 0.6 | 13.3 | 13.2 |
| 2 0 −1 | 4.9055 | 18.07 | 2 | 149.7 | 19.9 | 23.1 | 39.7 |
| 0 0 2 | 4.5644 | 19.43 | 2 | 7.1 | 0.0 | 5.6 | 2.0 |
| 2 0 0 | 4.5369 | 19.55 | 2 | 10.3 | 0.1 | 6.6 | 2.8 |
| 2 0 −2 | 4.1335 | 21.48 | 2 | 59.4 | 2.2 | 1.6 | 0.1 |
| 0 1 1 | 3.7764 | 23.54 | 4 | 14.7 | 0.2 | 17.7 | 27.8 |
| 1 1 0 | 3.7724 | 23.56 | 4 | 61.8 | 3.9 | 6.7 | 4.0 |
| 1 1 −1 | 3.7074 | 23.98 | 4 | 22.6 | 0.5 | 10.5 | 9.4 |
| 1 0 2 | 3.5540 | 25.04 | 2 | 52.9 | 1.3 | 10.5 | 4.4 |
| 1 0 −3 | 3.3041 | 26.96 | 2 | 11.1 | 0.0 | 11.2 | 4.3 |
| 1 1 1 | 3.3008 | 26.99 | 4 | 14.8 | 0.2 | 22.0 | 33.3 |
| 3 0 −1 | 3.2832 | 27.14 | 2 | 365.7 | 50.9 | 47.5 | 76.7 |
| 1 1 −2 | 3.1744 | 28.09 | 4 | 39.3 | 1.1 | 13.6 | 11.8 |
| 2 0 −3 | 3.1702 | 28.12 | 2 | 146.0 | 7.5 | 25.6 | 20.9 |
| 2 1 −1 | 3.1674 | 28.15 | 4 | 109.6 | 8.5 | 12.6 | 10.0 |
| 3 0 −2 | 3.1586 | 28.23 | 2 | 38.9 | 0.5 | 7.3 | 1.7 |
| 0 1 2 | 3.0697 | 29.07 | 4 | 390.0 | 100.0 | 38.9 | 90.1 |
| 2 1 0 | 3.0613 | 29.15 | 4 | 102.1 | 6.8 | 19.2 | 21.8 |
| 0 0 3 | 3.0430 | 29.33 | 2 | 76.3 | 1.9 | 6.5 | 1.3 |
| 3 0 0 | 3.0246 | 29.51 | 2 | 87.9 | 2.5 | 17.9 | 9.3 |
| 2 1 −2 | 2.9279 | 30.51 | 4 | 12.4 | 0.1 | 16.6 | 15.0 |
| 2 0 2 | 2.7253 | 32.84 | 2 | 89.4 | 2.0 | 18.1 | 7.8 |
| 1 1 2 | 2.6988 | 33.17 | 4 | 93.0 | 4.3 | 30.2 | 42.3 |
| 2 1 1 | 2.6945 | 33.22 | 4 | 103.9 | 5.3 | 34.4 | 54.8 |
| 1 0 3 | 2.5934 | 34.56 | 2 | 49.5 | 0.6 | 6.9 | 1.0 |
| 1 1 −3 | 2.5844 | 34.68 | 4 | 68.4 | 2.1 | 28.4 | 34.6 |
| 3 0 1 | 2.5833 | 34.70 | 2 | 50.2 | 0.6 | 15.9 | 5.4 |
| 3 1 −1 | 2.5743 | 34.82 | 4 | 64.0 | 1.8 | 15.0 | 9.5 |
| 2 1 −3 | 2.5188 | 35.62 | 4 | 207.0 | 18.2 | 49.5 | 100.0 |
| 3 1 −2 | 2.5130 | 35.70 | 4 | 41.8 | 0.7 | 22.6 | 20.7 |
| 1 0 −4 | 2.4538 | 36.59 | 2 | 71.5 | 1.0 | 6.0 | 0.7 |
| 0 1 3 | 2.4535 | 36.60 | 4 | 74.1 | 2.2 | 24.6 | 23.4 |
| 3 1 0 | 2.4439 | 36.75 | 4 | 51.2 | 1.0 | 9.2 | 3.2 |
| 4 0 −1 | 2.4377 | 36.84 | 2 | 158.8 | 5.0 | 24.1 | 11.2 |
| 3 0 −4 | 2.3116 | 38.93 | 2 | 17.1 | 0.1 | 15.2 | 4.0 |
| 4 0 −3 | 2.3053 | 39.04 | 2 | 78.9 | 1.1 | 17.7 | 5.4 |
| 3 1 −3 | 2.2953 | 39.22 | 4 | 242.3 | 20.1 | 21.0 | 15.1 |
| 0 0 4 | 2.2822 | 39.45 | 2 | 318.4 | 17.1 | 45.1 | 34.4 |
| 2 1 2 | 2.2777 | 39.53 | 4 | 71.2 | 1.7 | 28.3 | 27.0 |
| 3 1 1 | 2.1928 | 41.13 | 4 | 300.3 | 27.8 | 30.7 | 29.6 |
| 2 0 3 | 2.1634 | 41.72 | 2 | 39.2 | 0.2 | 11.3 | 1.9 |
| 3 0 2 | 2.1597 | 41.79 | 2 | 102.2 | 1.6 | 4.2 | 0.3 |
| 2 1 −4 | 2.1196 | 42.62 | 4 | 23.6 | 0.2 | 7.1 | 1.5 |
| 4 1 −1 | 2.1017 | 43.00 | 4 | 64.8 | 1.2 | 3.2 | 0.3 |
| 0 2 0 | 2.0740 | 43.61 | 2 | 345.0 | 16.1 | 54.1 | 41.5 |
| 1 0 4 | 2.0320 | 44.55 | 2 | 122.8 | 1.9 | 19.5 | 5.2 |
| 0 2 1 | 2.0224 | 44.78 | 4 | 41.7 | 0.4 | 7.5 | 1.5 |
| 3 1 −4 | 2.0192 | 44.85 | 4 | 7.4 | 0.0 | 9.9 | 2.6 |
| 4 1 −3 | 2.0150 | 44.95 | 4 | 154.8 | 6.1 | 15.4 | 6.4 |
| 1 2 −1 | 2.0116 | 45.03 | 4 | 61.8 | 1.0 | 10.0 | 2.7 |
| 0 1 4 | 1.9995 | 45.32 | 4 | 52.3 | 0.7 | 11.3 | 3.4 |
| 4 1 0 | 1.9903 | 45.54 | 4 | 40.6 | 0.4 | 16.9 | 7.5 |
| 2 0 −5 | 1.9864 | 45.63 | 2 | 213.1 | 5.5 | 38.8 | 19.7 |
| 5 0 −2 | 1.9745 | 45.93 | 2 | 140.4 | 2.4 | 28.7 | 10.7 |
| 1 0 −5 | 1.9442 | 46.68 | 2 | 47.4 | 0.3 | 9.7 | 1.2 |
| 1 2 1 | 1.9384 | 46.83 | 4 | 26.8 | 0.2 | 8.0 | 1.6 |
| 3 0 −5 | 1.9367 | 46.87 | 2 | 169.9 | 3.3 | 19.7 | 4.8 |
| 5 0 −3 | 1.9283 | 47.09 | 2 | 94.4 | 1.0 | 5.9 | 0.4 |
| 3 1 2 | 1.9156 | 47.42 | 4 | 129.9 | 3.8 | 35.6 | 31.1 |
| 1 2 −2 | 1.9118 | 47.52 | 4 | 69.3 | 1.1 | 18.7 | 8.5 |
| 2 2 −1 | 1.9103 | 47.56 | 4 | 122.2 | 3.3 | 22.3 | 12.2 |
| 2 2 0 | 1.8862 | 48.21 | 4 | 48.9 | 0.5 | 8.1 | 1.6 |
| 2 2 −2 | 1.8537 | 49.11 | 4 | 58.2 | 0.7 | 10.6 | 2.6 |
| 4 1 −4 | 1.8498 | 49.22 | 4 | 32.6 | 0.2 | 17.2 | 6.8 |
| 1 1 4 | 1.8248 | 49.94 | 4 | 69.4 | 1.0 | 9.2 | 1.9 |
| 4 1 1 | 1.8182 | 50.13 | 4 | 64.6 | 0.8 | 8.9 | 1.8 |
| 3 0 3 | 1.8169 | 50.17 | 2 | 276.1 | 7.5 | 44.8 | 22.4 |
| 4 0 −5 | 1.8135 | 50.27 | 2 | 155.9 | 2.4 | 18.9 | 4.0 |
| 5 0 −4 | 1.8096 | 50.39 | 2 | 150.2 | 2.2 | 34.5 | 13.2 |
| 2 1 −5 | 1.7915 | 50.93 | 4 | 118.1 | 2.7 | 16.9 | 6.2 |
| 1 2 2 | 1.7913 | 50.94 | 4 | 104.3 | 2.1 | 12.6 | 3.5 |
| 2 2 1 | 1.7900 | 50.98 | 4 | 61.2 | 0.7 | 13.4 | 3.9 |
| 5 1 −2 | 1.7828 | 51.20 | 4 | 119.9 | 2.7 | 18.2 | 7.2 |
| 2 0 4 | 1.7770 | 51.38 | 2 | 61.5 | 0.4 | 10.7 | 1.2 |
| 1 2 −3 | 1.7566 | 52.02 | 4 | 17.6 | 0.1 | 9.1 | 1.7 |
| 3 1 −5 | 1.7549 | 52.07 | 4 | 78.7 | 1.1 | 18.8 | 7.5 |
| 3 2 −1 | 1.7534 | 52.12 | 4 | 247.7 | 11.1 | 40.1 | 33.8 |
| 5 1 −1 | 1.7509 | 52.20 | 4 | 135.0 | 3.3 | 27.3 | 15.6 |
| 2 2 −3 | 1.7356 | 52.70 | 4 | 123.4 | 2.7 | 20.3 | 8.5 |
| 3 2 −2 | 1.7337 | 52.76 | 4 | 45.1 | 0.4 | 9.4 | 1.8 |
| 0 2 3 | 1.7138 | 53.42 | 4 | 46.1 | 0.4 | 10.2 | 2.1 |
| 3 2 0 | 1.7105 | 53.53 | 4 | 79.3 | 1.1 | 16.7 | 5.6 |
| 0 1 5 | 1.6711 | 54.90 | 4 | 93.2 | 1.4 | 5.8 | 0.6 |
| 1 0 5 | 1.6674 | 55.03 | 2 | 70.5 | 0.4 | 27.0 | 7.0 |
| 5 1 0 | 1.6626 | 55.20 | 4 | 112.4 | 2.0 | 40.4 | 31.2 |
| 5 0 1 | 1.6593 | 55.32 | 2 | 134.0 | 1.4 | 23.3 | 5.2 |
| 5 1 −4 | 1.6586 | 55.34 | 4 | 171.0 | 4.6 | 47.3 | 42.6 |
| 3 2 −3 | 1.6571 | 55.40 | 4 | 88.2 | 1.2 | 9.0 | 1.5 |
| 2 0 −6 | 1.6520 | 55.59 | 2 | 43.3 | 0.1 | 22.5 | 4.8 |
| 2 2 2 | 1.6504 | 55.64 | 4 | 75.2 | 0.9 | 13.6 | 3.5 |
| 3 0 −6 | 1.6439 | 55.89 | 2 | 23.5 | 0.0 | 13.3 | 1.7 |
| 6 0 −2 | 1.6416 | 55.97 | 2 | 104.2 | 0.8 | 12.8 | 1.5 |
| 6 0 −3 | 1.6352 | 56.21 | 2 | 30.0 | 0.1 | 10.7 | 1.1 |
| 2 1 4 | 1.6334 | 56.27 | 4 | 47.7 | 0.3 | 11.2 | 2.3 |
| 4 1 2 | 1.6296 | 56.42 | 4 | 1.2 | 0.0 | 7.9 | 1.1 |
| 1 2 3 | 1.6197 | 56.79 | 4 | 23.5 | 0.1 | 9.2 | 1.5 |
| 3 2 1 | 1.6172 | 56.89 | 4 | 45.2 | 0.3 | 15.6 | 4.5 |
| 1 0 −6 | 1.6074 | 57.27 | 2 | 44.1 | 0.1 | 22.7 | 4.6 |
| 6 0 −1 | 1.5968 | 57.68 | 2 | 75.9 | 0.4 | 17.6 | 2.7 |
| 2 2 −4 | 1.5872 | 58.07 | 4 | 21.2 | 0.1 | 8.0 | 1.1 |
| 1 2 −4 | 1.5840 | 58.20 | 4 | 41.2 | 0.2 | 8.6 | 1.3 |
| 4 2 −1 | 1.5796 | 58.37 | 4 | 105.0 | 1.5 | 20.0 | 7.0 |
| 3 0 4 | 1.5514 | 59.54 | 2 | 118.8 | 0.9 | 16.1 | 2.2 |
| 3 2 −4 | 1.5437 | 59.87 | 4 | 1.5 | 0.0 | 16.0 | 4.3 |
| 4 2 −3 | 1.5418 | 59.95 | 4 | 69.6 | 0.6 | 17.9 | 5.4 |
| 5 1 1 | 1.5406 | 60.00 | 4 | 26.2 | 0.1 | 17.3 | 5.0 |
| 5 1 −5 | 1.5359 | 60.20 | 4 | 59.5 | 0.5 | 14.9 | 3.7 |
| 0 2 4 | 1.5349 | 60.25 | 4 | 232.5 | 7.0 | 39.4 | 26.0 |
| 6 1 −2 | 1.5264 | 60.62 | 4 | 73.7 | 0.7 | 20.7 | 7.1 |
| 6 1 −3 | 1.5212 | 60.84 | 4 | 40.6 | 0.2 | 17.1 | 4.8 |
| 6 0 0 | 1.5123 | 61.24 | 2 | 73.9 | 0.3 | 20.9 | 3.6 |
| 2 0 5 | 1.5012 | 61.74 | 2 | 44.2 | 0.1 | 26.0 | 5.4 |
| 2 2 3 | 1.4971 | 61.93 | 4 | 49.8 | 0.3 | 13.1 | 2.8 |
| 5 0 2 | 1.4961 | 61.98 | 2 | 63.5 | 0.2 | 17.9 | 2.6 |
| 5 0 −6 | 1.4903 | 62.24 | 2 | 167.8 | 1.7 | 37.1 | 11.0 |
| 6 0 −5 | 1.4877 | 62.37 | 2 | 5.3 | 0.0 | 15.0 | 1.8 |
| 4 1 −6 | 1.4807 | 62.70 | 4 | 116.0 | 1.6 | 12.2 | 2.3 |
| 6 1 −4 | 1.4760 | 62.92 | 4 | 31.4 | 0.1 | 11.7 | 2.1 |
| 4 2 −4 | 1.4640 | 63.49 | 4 | 59.0 | 0.4 | 10.2 | 1.6 |
| 3 1 4 | 1.4531 | 64.02 | 4 | 109.2 | 1.4 | 8.8 | 1.2 |
| 4 1 3 | 1.4515 | 64.10 | 4 | 61.6 | 0.4 | 9.4 | 1.3 |
| 1 2 4 | 1.4514 | 64.11 | 4 | 100.0 | 1.1 | 17.8 | 4.8 |
| 4 2 1 | 1.4481 | 64.27 | 4 | 89.9 | 0.9 | 11.0 | 1.8 |
| 2 2 −5 | 1.4345 | 64.95 | 4 | 166.4 | 3.1 | 33.8 | 17.1 |
| 5 2 −2 | 1.4300 | 65.18 | 4 | 118.1 | 1.5 | 26.3 | 10.3 |
| 0 1 6 | 1.4284 | 65.27 | 4 | 173.1 | 3.3 | 26.1 | 10.1 |
| 6 1 0 | 1.4208 | 65.66 | 4 | 108.1 | 1.3 | 7.6 | 0.9 |
| 1 2 −5 | 1.4184 | 65.79 | 4 | 79.4 | 0.7 | 15.3 | 3.4 |
| 3 2 −5 | 1.4155 | 65.94 | 4 | 124.9 | 1.7 | 17.7 | 4.6 |
| 1 0 6 | 1.4125 | 66.10 | 2 | 47.2 | 0.1 | 21.1 | 3.3 |
| 5 2 −3 | 1.4122 | 66.11 | 4 | 85.4 | 0.8 | 13.0 | 2.5 |
| 2 1 5 | 1.4116 | 66.14 | 4 | 28.6 | 0.1 | 11.6 | 2.0 |
| 2 0 −7 | 1.4095 | 66.26 | 2 | 105.1 | 0.6 | 34.7 | 8.7 |
| 5 1 −6 | 1.4025 | 66.63 | 4 | 110.9 | 1.3 | 20.6 | 6.1 |
| 7 0 −2 | 1.4003 | 66.75 | 2 | 180.8 | 1.7 | 31.7 | 7.2 |
| 4 0 −7 | 1.3922 | 67.19 | 2 | 43.3 | 0.1 | 17.6 | 2.2 |
| 7 0 −4 | 1.3857 | 67.54 | 2 | 89.2 | 0.4 | 18.4 | 2.4 |
| 6 0 −6 | 1.3778 | 67.98 | 2 | 18.3 | 0.0 | 14.2 | 1.4 |
| 0 3 1 | 1.3671 | 68.59 | 4 | 13.6 | 0.0 | 14.3 | 2.8 |
| 1 3 0 | 1.3669 | 68.60 | 4 | 99.6 | 1.0 | 14.2 | 2.8 |
| 3 2 3 | 1.3666 | 68.62 | 4 | 205.0 | 4.1 | 38.6 | 20.7 |
| 4 2 −5 | 1.3652 | 68.70 | 4 | 109.9 | 1.2 | 18.5 | 4.8 |
| 5 2 −4 | 1.3635 | 68.79 | 4 | 115.1 | 1.3 | 28.0 | 10.8 |
| 4 0 4 | 1.3627 | 68.84 | 2 | 34.6 | 0.1 | 17.5 | 2.1 |
| 2 2 4 | 1.3494 | 69.62 | 4 | 76.0 | 0.6 | 15.5 | 3.3 |
| 3 0 5 | 1.3459 | 69.82 | 2 | 12.7 | 0.0 | 17.7 | 2.1 |

### Limits

As a test, six supercells were drawn from the harmonic phonons' own distribution of displacements, with zero-point motion. This is the rms force that the harmonic constants miss in them, as a share of the whole, at the first of 100, 300 and 600 K where it passes 40%. A large share need not shift an element's mean frequency much.

| T (K) | All atoms of S10 | F | Mn | As | Te |
| --- | --- | --- | --- | --- | --- |
| 600 | 53% | 40% | 42% | 53% | 58% |

Texture, absorption, anomalous scattering and diffuse scattering are left out. The neutron pattern is the nuclei's alone, with no magnetic lines. With the force constants interpolated between the supercell's own wave vectors, S10 has imaginary modes down to 0.46i THz, which are left out of any sum that meets them. At q = (−1/2, 0, 0) in the conventional cell's reciprocal axes, interpolation gives 0.45i THz, and a supercell that holds that wave vector gives 0.74 THz. So that mode is an artefact of the interpolation. False softness tends to overstate the atoms' thermal motion, and makes other values that hang on the lowest modes less sure. In S10 53% of the rms force at 600 K isn't harmonic, so its values at that temperature and above are rough. No separate long-range electric term is added to the phonons, so the splitting of longitudinal from transverse optical modes is missing at Γ and rough near it. Fluorescence from Mn would raise the background at this wavelength (copper Kα₁).

The expansion behind the warm cell proved to hang on the size of the strains used to find it, so that cell and its lines' angles are rough.

## Local structure and the atoms' vibrations of polymorph S10

The phonons here are calculated in the learned interatomic potential that was used for the structure search.

Total scattering and X-ray absorption fine structure see distances between atoms, blurred by vibration. Neighbours tend to move together, so the blur is less than their separate motions would give. For two atoms joined by the unit vector d, the mean square relative displacement is σ² = d·U₁·d + d·U₂·d − 2⟨(d·u₁)(d·u₂)⟩, where U is an atom's own mean square displacement and the last term is summed over all the phonons with their phases.

### Polymorph S10

The phonons are the learned potential's, from a supercell of 196 atoms and a mesh of 18×8×8 wave vectors. Distances are those of its static structure, with no thermal expansion.

#### Near contacts

Each row is a set of contacts that symmetry makes equal, in the first shell of its two elements. Two elements are listed if their shortest distance is within 1.25 times the larger of their nearest-neighbour distances. A shell ends at the widest gap in their distances that begins within 1.35 times the shortest. σ² is in Å². The last column is the share of the two atoms' separate motion at 300 K that their moving together removes.

| Pair | Length (Å) | In the primitive cell | σ² at 20 K | σ² at 100 K | σ² at 200 K | σ² at 300 K | σ² at 450 K | σ² at 600 K | Correlation |
| --- | --- | --- | --- | --- | --- | --- | --- | --- | --- |
| F–F | 2.594 | 2 | 0.0052 | 0.0057 | 0.0073 | 0.0094 | 0.0130 | 0.0168 | 64% |
| Mn–F | 2.126 | 2 | 0.0041 | 0.0044 | 0.0057 | 0.0075 | 0.0104 | 0.0136 | 77% |
| Mn–F | 2.135 | 2 | 0.0040 | 0.0045 | 0.0059 | 0.0078 | 0.0109 | 0.0142 | 66% |
| Mn–F | 2.139 | 2 | 0.0040 | 0.0044 | 0.0058 | 0.0076 | 0.0107 | 0.0139 | 65% |
| Te–F | 3.133 | 2 | 0.0047 | 0.0064 | 0.0101 | 0.0142 | 0.0206 | 0.0272 | 51% |
| Te–F | 3.423 | 2 | 0.0063 | 0.0091 | 0.0151 | 0.0217 | 0.0318 | 0.0421 | 43% |
| Te–F | 3.480 | 2 | 0.0061 | 0.0086 | 0.0140 | 0.0200 | 0.0294 | 0.0388 | 48% |
| Te–F | 3.559 | 2 | 0.0063 | 0.0094 | 0.0157 | 0.0226 | 0.0332 | 0.0440 | 38% |
| Te–F | 3.581 | 2 | 0.0068 | 0.0105 | 0.0178 | 0.0257 | 0.0379 | 0.0502 | 40% |
| Te–F | 3.597 | 2 | 0.0062 | 0.0092 | 0.0153 | 0.0220 | 0.0324 | 0.0428 | 39% |
| Te–F | 3.903 | 2 | 0.0065 | 0.0102 | 0.0173 | 0.0250 | 0.0369 | 0.0489 | 32% |
| Te–F | 4.109 | 2 | 0.0072 | 0.0120 | 0.0208 | 0.0302 | 0.0446 | 0.0592 | 24% |
| Mn–Te | 2.883 | 2 | 0.0032 | 0.0046 | 0.0077 | 0.0111 | 0.0164 | 0.0217 | 74% |
| Mn–Te | 2.957 | 2 | 0.0033 | 0.0050 | 0.0085 | 0.0123 | 0.0182 | 0.0242 | 69% |
| Mn–Te | 2.984 | 2 | 0.0034 | 0.0054 | 0.0094 | 0.0137 | 0.0203 | 0.0269 | 49% |
| Mn–Te | 3.577 | 2 | 0.0042 | 0.0082 | 0.0150 | 0.0220 | 0.0328 | 0.0436 | 21% |
| Te–As | 2.683 | 2 | 0.0021 | 0.0026 | 0.0040 | 0.0057 | 0.0083 | 0.0109 | 86% |
| Te–As | 2.706 | 2 | 0.0024 | 0.0032 | 0.0053 | 0.0075 | 0.0111 | 0.0147 | 73% |
| Te–As | 2.744 | 2 | 0.0027 | 0.0042 | 0.0073 | 0.0106 | 0.0157 | 0.0208 | 66% |
| Te–As | 3.029 | 2 | 0.0038 | 0.0071 | 0.0130 | 0.0192 | 0.0285 | 0.0379 | 39% |
| Te–As | 3.183 | 2 | 0.0037 | 0.0068 | 0.0125 | 0.0183 | 0.0273 | 0.0363 | 35% |
| Te–As | 3.405 | 2 | 0.0043 | 0.0093 | 0.0175 | 0.0258 | 0.0385 | 0.0512 | 40% |
| Te–Te | 2.875 | 2 | 0.0023 | 0.0037 | 0.0065 | 0.0094 | 0.0140 | 0.0185 | 74% |
| Te–Te | 2.955 | 2 | 0.0028 | 0.0056 | 0.0103 | 0.0152 | 0.0227 | 0.0302 | 64% |
| Te–Te | 3.127 | 2 | 0.0042 | 0.0107 | 0.0206 | 0.0306 | 0.0457 | 0.0609 | 31% |
| Te–Te | 3.196 | 2 | 0.0036 | 0.0082 | 0.0156 | 0.0231 | 0.0345 | 0.0459 | 47% |
| Te–Te | 3.417 | 2 | 0.0033 | 0.0072 | 0.0135 | 0.0200 | 0.0299 | 0.0398 | 35% |

Where a shell is narrow, a measurement sees its thermal σ² and the static variance of its lengths added together. By kind, and split at any gap of over 0.2 Å, these are:

| Pair | Contacts in the primitive cell | Mean length (Å) | Static variance (Å²) | Thermal σ² at 20 K (Å²) | At 300 K | Range of lengths (Å) | Range of σ² at 300 K |
| --- | --- | --- | --- | --- | --- | --- | --- |
| F–F | 2 | 2.594 | 0.0000 | 0.0052 | 0.0094 | 2.594 to 2.594 | 0.0094 to 0.0094 |
| Mn–F | 6 | 2.133 | 0.0000 | 0.0041 | 0.0076 | 2.126 to 2.139 | 0.0075 to 0.0078 |
| Te–F from 3.13 Å | 2 | 3.133 | 0.0000 | 0.0047 | 0.0142 | 3.133 to 3.133 | 0.0142 to 0.0142 |
| Te–F from 3.42 Å | 10 | 3.528 | 0.0044 | 0.0063 | 0.0224 | 3.423 to 3.597 | 0.0200 to 0.0257 |
| Te–F from 3.90 Å | 2 | 3.903 | 0.0000 | 0.0065 | 0.0250 | 3.903 to 3.903 | 0.0250 to 0.0250 |
| Te–F from 4.11 Å | 2 | 4.109 | 0.0000 | 0.0072 | 0.0302 | 4.109 to 4.109 | 0.0302 to 0.0302 |
| Mn–Te from 2.88 Å | 6 | 2.941 | 0.0018 | 0.0033 | 0.0124 | 2.883 to 2.984 | 0.0111 to 0.0137 |
| Mn–Te from 3.58 Å | 2 | 3.577 | 0.0000 | 0.0042 | 0.0220 | 3.577 to 3.577 | 0.0220 to 0.0220 |
| Te–As from 2.68 Å | 6 | 2.711 | 0.0006 | 0.0024 | 0.0079 | 2.683 to 2.744 | 0.0057 to 0.0106 |
| Te–As from 3.03 Å | 4 | 3.106 | 0.0059 | 0.0037 | 0.0188 | 3.029 to 3.183 | 0.0183 to 0.0192 |
| Te–As from 3.40 Å | 2 | 3.405 | 0.0000 | 0.0043 | 0.0258 | 3.405 to 3.405 | 0.0258 to 0.0258 |
| Te–Te from 2.88 Å | 8 | 3.038 | 0.0166 | 0.0032 | 0.0196 | 2.875 to 3.196 | 0.0094 to 0.0306 |
| Te–Te from 3.42 Å | 2 | 3.417 | 0.0000 | 0.0033 | 0.0200 | 3.417 to 3.417 | 0.0200 to 0.0200 |

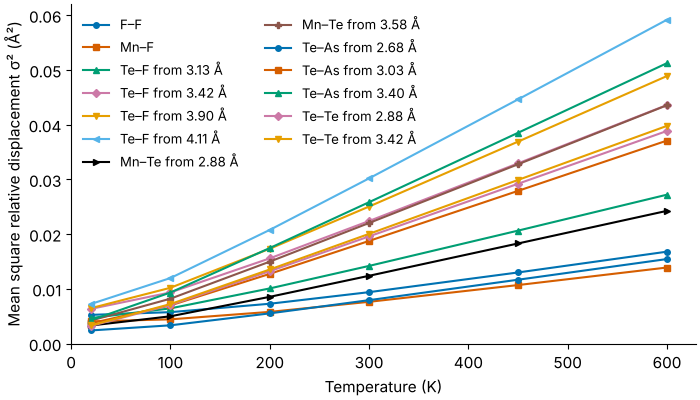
The mean σ² of each kind of near contact in S10. A stiff bond has a small value that rises slowly.

#### Pair distribution

Every pair within 13.5 Å adds a Gaussian of variance σ² at its distance. With ρᵢⱼ(r) the pairs of two elements per Å and per atom, each counted from both of its atoms, ρ the atoms per Å³ and w an element's weight, G(r) = Σ wᵢ·wⱼ·ρᵢⱼ(r)/(⟨w⟩²·r) − 4πr·ρ. Here ρ = 1/25.981. For X-rays w is taken as the atomic number, and for neutrons it is the natural element's scattering length in pymatgen's table. That length is negative for Mn, whose pairs with the other elements give negative peaks. At 300 K, in 1/Å²:

| r (Å) | X-rays | neutrons |
| --- | --- | --- |
| 1.20 | −0.58 | −0.58 |
| 1.30 | −0.63 | −0.63 |
| 1.40 | −0.68 | −0.68 |
| 1.50 | −0.73 | −0.73 |
| 1.60 | −0.77 | −0.77 |
| 1.70 | −0.82 | −0.82 |
| 1.80 | −0.87 | −0.87 |
| 1.90 | −0.91 | −0.98 |
| 2.00 | −0.88 | −1.60 |
| 2.10 | −0.76 | −2.80 |
| 2.20 | −0.87 | −2.43 |
| 2.30 | −1.07 | −1.39 |
| 2.40 | −1.15 | −1.07 |
| 2.50 | −1.09 | −0.58 |
| 2.60 | −0.39 | 0.80 |
| 2.70 | 0.65 | 1.81 |
| 2.80 | 0.92 | 0.59 |
| 2.90 | 1.26 | −0.26 |
| 3.00 | 1.05 | −0.08 |
| 3.10 | 0.53 | 0.55 |
| 3.20 | 0.16 | 0.80 |
| 3.30 | −0.02 | 0.85 |
| 3.40 | −0.17 | 0.90 |
| 3.50 | −0.46 | 0.61 |
| 3.60 | −0.74 | 0.11 |
| 3.70 | −0.74 | −0.14 |
| 3.80 | −0.28 | 0.26 |
| 3.90 | 0.77 | 1.38 |
| 4.00 | 1.99 | 2.57 |
| 4.10 | 2.39 | 2.58 |
| 4.20 | 1.57 | 0.97 |
| 4.30 | 0.45 | −0.81 |
| 4.40 | −0.05 | −1.51 |
| 4.50 | 0.04 | −1.44 |
| 4.60 | 0.24 | −1.27 |
| 4.70 | 0.12 | −1.08 |
| 4.80 | −0.25 | −0.90 |
| 4.90 | −0.60 | −0.90 |
| 5.00 | −0.80 | −1.00 |
| 5.10 | −0.83 | −1.04 |
| 5.20 | −0.76 | −0.88 |
| 5.30 | −0.71 | −0.43 |
| 5.40 | −0.72 | 0.21 |
| 5.50 | −0.75 | 0.76 |
| 5.60 | −0.68 | 1.06 |
| 5.70 | −0.46 | 1.16 |
| 5.80 | −0.26 | 1.03 |
| 5.90 | −0.22 | 0.67 |
| 6.00 | −0.26 | 0.16 |
| 6.10 | −0.30 | −0.42 |
| 6.20 | −0.27 | −0.76 |
| 6.30 | −0.23 | −0.68 |
| 6.40 | −0.27 | −0.44 |
| 6.50 | −0.30 | −0.20 |
| 6.60 | −0.16 | 0.11 |
| 6.70 | 0.21 | 0.31 |
| 6.80 | 0.70 | 0.23 |
| 6.90 | 1.25 | 0.04 |
| 7.00 | 1.77 | 0.07 |
| 7.10 | 2.08 | 0.40 |
| 7.20 | 2.01 | 0.77 |
| 7.30 | 1.59 | 0.79 |
| 7.40 | 1.01 | 0.35 |
| 7.50 | 0.44 | −0.29 |
| 7.60 | −0.06 | −0.78 |
| 7.70 | −0.41 | −0.83 |
| 7.80 | −0.57 | −0.41 |
| 7.90 | −0.56 | 0.27 |
| 8.00 | −0.53 | 0.84 |

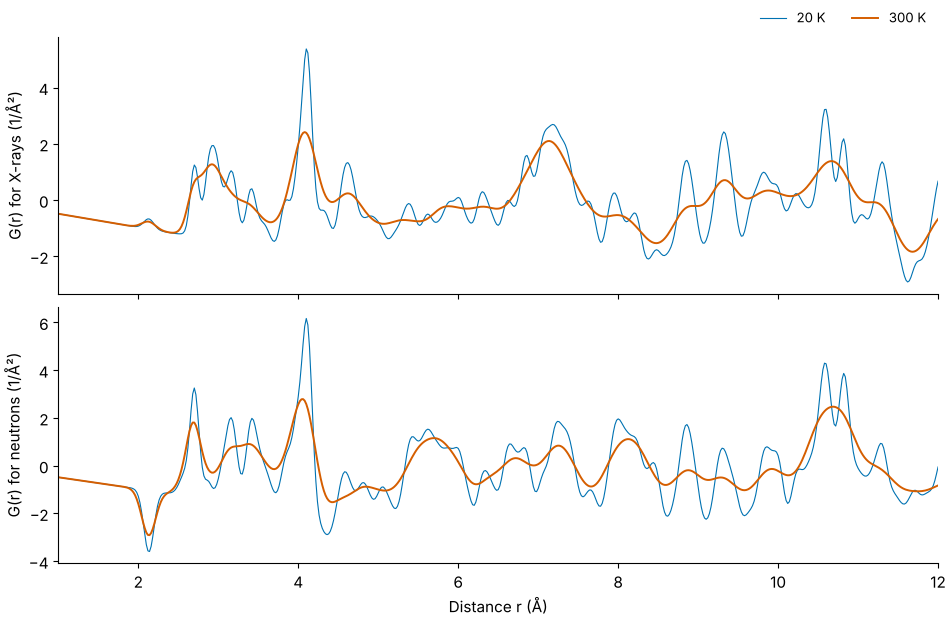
The reduced pair distribution function of S10 at 20 and 300 K, weighted for X-rays and for neutrons. The peaks' widths come from harmonic vibration alone, with no instrument's blur.

#### Kinetic energies and isotopes

An atom's kinetic energy K is half of its share of every mode's energy, and its mean force constant is its mass times its mean square angular frequency. K exceeds the classical 3kT/2 by an amount that, when hot, goes as the force constant over the mass, so among one element's sites the stiffest draws the heavy isotopes most. Modes too soft to count elsewhere are given their classical energy here. For a nominal isotope one unit heavier than the element's mean mass m, whether or not it has one, ln β = (K/kT − 3/2)/(m + 1), to first order in the mass. For the first site below at 300 K that is (44.288/25.852 − 1.5)/(19.00 + 1) = 10.66×10⁻³. Between two phases at equilibrium the difference of their 1000 ln β is the vibrational part of the fractionation, per thousand. In the heaviest elements the nucleus's size matters more.

| Element | Atoms | Nearest neighbour (Å) | K at 20 K (meV) | K at 300 K | K at 600 K | Force constant (N/m) | 1000 ln β at 300 K | At 600 K |
| --- | --- | --- | --- | --- | --- | --- | --- | --- |
| F | 2 | 2.126 | 24.058 | 44.288 | 80.396 | 86 | 10.66 | 2.75 |
| Mn | 2 | 2.126 | 14.692 | 40.955 | 78.661 | 97 | 1.51 | 0.38 |
| As | 2 | 2.683 | 12.083 | 40.209 | 78.277 | 86 | 0.73 | 0.18 |
| Te | 2 | 2.683 | 9.088 | 39.617 | 77.978 | 86 | 0.25 | 0.06 |
| Te | 2 | 2.875 | 8.130 | 39.443 | 77.890 | 68 | 0.20 | 0.05 |
| Te | 2 | 2.706 | 8.388 | 39.472 | 77.904 | 71 | 0.21 | 0.05 |
| Te | 2 | 2.875 | 7.906 | 39.383 | 77.860 | 62 | 0.18 | 0.05 |

### Limits

As a test, six supercells were drawn from the harmonic phonons' own distribution of displacements, with zero-point motion. This is the rms force that the harmonic constants miss in them, as a share of the whole, at the first of 100, 300 and 600 K where it passes 40%. A large share need not shift an element's mean frequency much.

| T (K) | All atoms of S10 | F | Mn | As | Te |
| --- | --- | --- | --- | --- | --- |
| 600 | 53% | 40% | 42% | 53% | 58% |

The motion is harmonic, so the peaks are symmetric. These values have no error bar of their own. With the force constants interpolated between the supercell's own wave vectors, S10 has imaginary modes down to 0.46i THz, which are left out of any sum that meets them. At q = (−1/2, 0, 0) in the conventional cell's reciprocal axes, interpolation gives 0.45i THz, and a supercell that holds that wave vector gives 0.74 THz. So that mode is an artefact of the interpolation. False softness tends to overstate the atoms' thermal motion, and makes other values that hang on the lowest modes less sure. The potential has no spins, so magnetic order, its heat capacity and its coupling to the lattice are left out. In S10 53% of the rms force at 600 K isn't harmonic, so its values at that temperature and above are rough. No separate long-range electric term is added to the phonons, so the splitting of longitudinal from transverse optical modes is missing at Γ and rough near it. A shell ends at the widest gap in its distances that begins within 1.35 times the shortest. For loose contacts a small change of structure can move that end far, so their counts and means can't be compared between polymorphs. The F–F contacts stop at 2.594 Å, and the next is at 4.117 Å. The Te–F contacts stop at 4.109 Å, and the next is at 4.785 Å.

## Carrier masses of MnAsTe4F (S10)

The bands are VASP's, in r²SCAN, with a Hubbard U where the polymorph has one.

The values are those of state S10, which stands for the polymorph.

### The bands

The cell, in Å, is the one relaxed in r²SCAN+rVV10, with 14 atoms. Tensors below are in its Cartesian frame, directions in square brackets are the nearest short multiples of its vectors, within 8°, and k-points are fractions of its reciprocal vectors.

```
    0.0000    -4.1448     0.0000
   -9.8647     0.0000    -0.0707
    4.2747     0.0000    -9.0129
```

The density was found in r²SCAN+U without spin–orbit coupling, in VASP, with plane waves to 500 eV on a 6×3×3 mesh. rVV10, which serves the forces, is left out. U − J is 1.9 eV on Mn d, as fixed by matching HSE06's moment in this compound. The moments were started parallel, which needn't be the lowest order, and the cell ended with 10.0 μB. That state is kept at every temperature. That parts the two spins' edges by 306 meV for holes and 24 meV for electrons. Once heat disorders the moments both spins would count alike, which can double a band's effective density of states and add up to (k/e) ln 2 to the size of its Seebeck coefficient.

VASP printed these iterations, with the energy, its change and the residuals:

```
       N       E                     dE             d eps       ncg     rms          rms(c)
DAV:   1     0.151739867869E+04    0.15174E+04   -0.50337E+04 11079   0.382E+03
DAV:   2     0.533222684771E+02   -0.14641E+04   -0.13673E+04 10809   0.140E+03
DAV:   3    -0.277161181675E+03   -0.33048E+03   -0.31599E+03 12186   0.373E+02
DAV:   4    -0.309443506813E+03   -0.32282E+02   -0.31327E+02 11421   0.107E+02
DAV:   5    -0.310862944962E+03   -0.14194E+01   -0.13872E+01 11241   0.293E+01
DAV:   6    -0.310968393300E+03   -0.10545E+00   -0.10462E+00 11907   0.783E+00    0.374E+01
DAV:   7    -0.278455411392E+03    0.32513E+02   -0.50856E+01 11016   0.944E+01    0.184E+01
DAV:   8    -0.279359499201E+03   -0.90409E+00   -0.42977E+00 11808   0.223E+01    0.129E+01
DAV:   9    -0.279377661122E+03   -0.18162E-01   -0.38755E+00 10908   0.256E+01    0.656E+00
DAV:  10    -0.279477583565E+03   -0.99922E-01   -0.79517E-01 12078   0.630E+00    0.517E+00
DAV:  11    -0.279506154563E+03   -0.28571E-01   -0.14480E-01 11043   0.418E+00    0.225E+00
DAV:  12    -0.279507995913E+03   -0.18413E-02   -0.71696E-02 11862   0.259E+00    0.441E-01
DAV:  13    -0.279509803673E+03   -0.18078E-02   -0.11898E-02 10944   0.174E+00    0.244E-01
DAV:  14    -0.279510480877E+03   -0.67720E-03   -0.34638E-03 10854   0.769E-01    0.164E-01
DAV:  15    -0.279510363268E+03    0.11761E-03   -0.86523E-04 10899   0.652E-01    0.923E-02
DAV:  16    -0.279510328306E+03    0.34962E-04   -0.43427E-04  8082   0.410E-01    0.624E-02
DAV:  17    -0.279510248590E+03    0.79716E-04   -0.22568E-04  7443   0.241E-01    0.281E-02
DAV:  18    -0.279510241671E+03    0.69186E-05   -0.47236E-05  4833   0.121E-01    0.204E-02
DAV:  19    -0.279510237520E+03    0.41516E-05   -0.25014E-05  4410   0.101E-01    0.174E-02
DAV:  20    -0.279510256341E+03   -0.18822E-04   -0.47444E-05  4860   0.701E-02    0.846E-03
DAV:  21    -0.279510260168E+03   -0.38265E-05   -0.77541E-06  4563   0.629E-02    0.601E-03
DAV:  22    -0.279510263812E+03   -0.36439E-05   -0.44417E-06  4032   0.633E-02    0.409E-03
DAV:  23    -0.279510267393E+03   -0.35813E-05   -0.39565E-06  4122   0.267E-02    0.250E-03
DAV:  24    -0.279510264181E+03    0.32118E-05   -0.19929E-06  4248   0.302E-02    0.122E-03
DAV:  25    -0.279510263269E+03    0.91256E-06   -0.13163E-06  4059   0.224E-02
   1 F= -.27951026E+03 E0= -.27951026E+03  d E =-.173609E-11  mag=    10.0000
```

Transport needs the bands' slopes within a few kT of each edge, which a uniform mesh smooths over where a valley is narrow. So the levels were found on a 10×6×6 mesh, and its spacing was then halved, up to three times, wherever a band bends sharply near an edge. That gave 634 distinct k-points, 120 of them on the uniform mesh. 11 valence and 10 conduction levels come within 1.2 eV of the edges, and BoltzTraP2 fitted each by a Fourier series that reaches 200 Å in real space. The density, the levels and the fit took 1143 s on 60 CPUs (Intel Xeon).

These are the levels in eV that VASP returned at the 160 k-points that come nearest to either edge, with the nearest first. V1 is the highest valence level and C1 the lowest conduction level.

| k | V3 | V2 | V1 | C1 | C2 | C3 |
| --- | --- | --- | --- | --- | --- | --- |
| (0.1, 0.292, −0.125) | 4.7805 | 5.0571 | 5.4860 | 5.7097 | 5.7395 | 5.8439 |
| (0, 0.292, 0.167) | 4.7915 | 5.0741 | 5.3403 | 5.6040 | 5.7118 | 5.8040 |
| (0, 0.25, 0.208) | 4.7636 | 5.0508 | 5.3716 | 5.6041 | 5.6765 | 5.8437 |
| (0, 0.417, −0.417) | 4.8575 | 5.1373 | 5.3250 | 5.6043 | 5.6277 | 5.8504 |
| (0, 0.458, −0.458) | 4.8444 | 5.1668 | 5.3356 | 5.6043 | 5.6310 | 5.8072 |
| (0, 0.333, 0.167) | 4.8125 | 5.0610 | 5.3056 | 5.6048 | 5.7016 | 5.8489 |
| (0, 0.5, 0.5) | 4.8382 | 5.1770 | 5.3390 | 5.6068 | 5.6352 | 5.7895 |
| (0, 0.375, −0.417) | 4.8570 | 5.1230 | 5.3020 | 5.6103 | 5.6338 | 5.8390 |
| (0, 0.208, 0.208) | 4.7705 | 5.0500 | 5.3758 | 5.6109 | 5.6862 | 5.7980 |
| (0, 0.5, 0.458) | 4.8454 | 5.1745 | 5.3448 | 5.6128 | 5.6404 | 5.8062 |
| (0, 0.375, 0.125) | 4.8503 | 5.0548 | 5.2388 | 5.6136 | 5.7283 | 5.8059 |
| (0.1, 0.292, −0.167) | 4.7924 | 5.0693 | 5.4752 | 5.7089 | 5.7434 | 5.8402 |
| (0.1, 0.333, −0.125) | 4.7701 | 5.0533 | 5.4751 | 5.6908 | 5.7318 | 5.8712 |
| (0, 0.333, −0.375) | 4.8826 | 5.0771 | 5.2760 | 5.6140 | 5.6373 | 5.8892 |
| (0, 0.417, −0.458) | 4.8393 | 5.1580 | 5.3226 | 5.6141 | 5.6400 | 5.7985 |
| (0, 0.458, −0.417) | 4.8566 | 5.1509 | 5.3431 | 5.6147 | 5.6379 | 5.8519 |
| (0, 0.375, −0.375) | 4.8721 | 5.0928 | 5.3074 | 5.6151 | 5.6372 | 5.9038 |
| (0, 0.25, 0.167) | 4.7929 | 5.0799 | 5.3617 | 5.6152 | 5.7263 | 5.7626 |
| (0, 0.208, 0.25) | 4.7499 | 5.0098 | 5.3631 | 5.6154 | 5.6567 | 5.8860 |
| (0, 0.167, 0.25) | 4.7605 | 5.0068 | 5.3543 | 5.6161 | 5.6602 | 5.8400 |
| (0, 0.458, 0.5) | 4.8357 | 5.1765 | 5.3373 | 5.6164 | 5.6451 | 5.7845 |
| (0, 0.333, 0.125) | 4.8303 | 5.0763 | 5.2818 | 5.6172 | 5.7482 | 5.7648 |
| (0, 0.417, 0.125) | 4.8914 | 5.0300 | 5.1915 | 5.6207 | 5.7155 | 5.8453 |
| (0.1, 0.333, −0.167) | 4.7819 | 5.0687 | 5.4672 | 5.6882 | 5.7390 | 5.8428 |
| (0.025, 0.208, 0.25) | 4.7878 | 4.9876 | 5.3097 | 5.6244 | 5.6899 | 5.9639 |
| (0.2, 0.5, 0.5) | 4.7726 | 5.0432 | 5.4642 | 5.7962 | 5.8612 | 5.8885 |
| (0, 0.25, 0.25) | 4.7737 | 5.0131 | 5.3541 | 5.6253 | 5.6653 | 5.9346 |
| (0, 0.167, 0.208) | 4.7867 | 5.0466 | 5.3644 | 5.6264 | 5.7018 | 5.7630 |
| (0, 0.292, −0.375) | 4.8842 | 5.0649 | 5.2435 | 5.6265 | 5.6510 | 5.8638 |
| (0, 0.125, 0.25) | 4.7822 | 5.0047 | 5.3311 | 5.6267 | 5.6744 | 5.8005 |
| (0, 0.292, −0.333) | 4.9093 | 5.0256 | 5.2451 | 5.6274 | 5.6532 | 5.9382 |
| (0.1, 0.25, −0.083) | 4.7883 | 5.0281 | 5.4613 | 5.7290 | 5.7507 | 5.8654 |
| (0.025, 0.25, 0.208) | 4.8012 | 5.0209 | 5.3187 | 5.6276 | 5.7206 | 5.9183 |
| (0.1, 0.333, −0.083) | 4.7666 | 5.0255 | 5.4612 | 5.7126 | 5.7408 | 5.9338 |
| (0.025, 0.417, −0.375) | 4.8350 | 5.1001 | 5.3378 | 5.6277 | 5.6544 | 5.9717 |
| (0, 0.25, −0.333) | 4.9194 | 5.0206 | 5.2055 | 5.6281 | 5.6559 | 5.9074 |
| (0, 0.125, 0.292) | 4.7630 | 4.9567 | 5.2996 | 5.6284 | 5.6532 | 5.8899 |
| (0.025, 0.167, 0.292) | 4.7864 | 4.9450 | 5.2721 | 5.6285 | 5.6716 | 6.0098 |
| (0, 0.417, −0.375) | 4.8626 | 5.1099 | 5.3324 | 5.6302 | 5.6509 | 5.9068 |
| (0, 0.292, 0.125) | 4.8251 | 5.0916 | 5.3190 | 5.6313 | 5.7277 | 5.7383 |
| (0, 0.458, 0.083) | 4.9313 | 5.0162 | 5.1219 | 5.6315 | 5.7274 | 5.8018 |
| (0, 0.417, 0.083) | 4.8972 | 5.0370 | 5.1629 | 5.6321 | 5.7499 | 5.7672 |
| (0.025, 0.375, −0.375) | 4.8269 | 5.0805 | 5.3200 | 5.6325 | 5.6552 | 5.9706 |
| (0, 0.083, 0.292) | 4.7867 | 4.9602 | 5.2747 | 5.6326 | 5.6604 | 5.8484 |
| (0, 0.333, −0.417) | 4.8496 | 5.1088 | 5.2772 | 5.6329 | 5.6558 | 5.8183 |
| (0, 0.208, 0.167) | 4.8010 | 5.0796 | 5.3691 | 5.6331 | 5.7195 | 5.7336 |
| (0, 0.167, 0.292) | 4.7511 | 4.9578 | 5.3142 | 5.6343 | 5.6581 | 5.9351 |
| (0, 0.083, 0.167) | 4.8111 | 5.0521 | 5.2944 | 5.6354 | 5.6777 | 5.8165 |
| (0.075, 0.292, −0.125) | 4.7627 | 5.0857 | 5.4534 | 5.6986 | 5.7530 | 5.7573 |
| (0.025, 0.458, −0.417) | 4.8255 | 5.1118 | 5.3293 | 5.6355 | 5.6662 | 5.9310 |
| (0, 0.167, −0.292) | 4.9376 | 4.9882 | 5.1338 | 5.6360 | 5.6698 | 5.9027 |
| (0, 0, 0.208) | 4.8544 | 5.0137 | 5.2021 | 5.6363 | 5.6772 | 5.8528 |
| (0, 0.458, 0.458) | 4.8472 | 5.1798 | 5.3488 | 5.6372 | 5.6659 | 5.7983 |
| (0, 0.333, −0.333) | 4.8860 | 5.0393 | 5.2850 | 5.6377 | 5.6616 | 5.9567 |
| (0, 0.083, −0.25) | 4.8933 | 4.9852 | 5.1270 | 5.6377 | 5.6759 | 5.8825 |
| (0, 0.042, 0.208) | 4.8401 | 5.0262 | 5.2556 | 5.6377 | 5.6783 | 5.8033 |
| (0, 0.125, 0.167) | 4.8079 | 5.0650 | 5.3354 | 5.6379 | 5.6804 | 5.7673 |
| (0.1, 0.25, −0.167) | 4.7997 | 5.0542 | 5.4507 | 5.7262 | 5.7535 | 5.8589 |
| (0, 0.208, −0.292) | 4.9481 | 4.9781 | 5.1625 | 5.6384 | 5.6706 | 5.9455 |
| (0, 0.167, 0.125) | 4.8079 | 5.0879 | 5.3523 | 5.6385 | 5.6804 | 5.7755 |
| (0, 0.208, −0.333) | 4.9085 | 5.0192 | 5.1749 | 5.6385 | 5.6681 | 5.8694 |
| (0.025, 0.417, 0.125) | 4.9246 | 5.0129 | 5.1724 | 5.6386 | 5.7409 | 5.9042 |
| (0, 0.5, 0.417) | 4.8608 | 5.1621 | 5.3537 | 5.6387 | 5.6611 | 5.8465 |
| (0.075, 0.333, −0.125) | 4.7483 | 5.0818 | 5.4496 | 5.7029 | 5.7603 | 5.7625 |
| (0, 0.5, 0.083) | 4.9730 | 5.0014 | 5.0889 | 5.6395 | 5.7170 | 5.8328 |
| (0.125, 0.292, −0.125) | 4.7449 | 5.0108 | 5.4488 | 5.8140 | 5.8402 | 6.0113 |
| (0.025, 0.292, 0.167) | 4.8257 | 5.0391 | 5.3001 | 5.6401 | 5.7577 | 5.8743 |
| (0, 0.042, −0.25) | 4.8684 | 4.9953 | 5.1685 | 5.6404 | 5.6785 | 5.8341 |
| (0.025, 0.125, 0.292) | 4.7820 | 4.9300 | 5.2510 | 5.6408 | 5.6850 | 5.9735 |
| (0.025, 0.417, −0.417) | 4.8118 | 5.0969 | 5.3191 | 5.6412 | 5.6664 | 5.9277 |
| (0.075, 0.292, −0.167) | 4.7484 | 5.1036 | 5.4476 | 5.7114 | 5.7272 | 5.7338 |
| (0, 0.417, 0.167) | 4.9278 | 5.0165 | 5.1989 | 5.6413 | 5.7125 | 5.9271 |
| (0, 0.375, 0.083) | 4.8771 | 5.0607 | 5.2082 | 5.6413 | 5.7316 | 5.7612 |
| (0, 0.125, 0.125) | 4.7913 | 5.0729 | 5.3240 | 5.6416 | 5.6872 | 5.8307 |
| (0, 0.125, 0.208) | 4.8017 | 5.0416 | 5.3392 | 5.6416 | 5.7042 | 5.7496 |
| (0.05, 0.333, 0.25) | 4.9626 | 5.0149 | 5.1926 | 5.6418 | 5.7304 | 5.9290 |
| (0, 0.042, 0.167) | 4.8247 | 5.0359 | 5.2405 | 5.6418 | 5.6866 | 5.8709 |
| (0, 0.125, −0.292) | 4.8978 | 4.9938 | 5.1326 | 5.6420 | 5.6767 | 5.8574 |
| (0.125, 0.292, −0.167) | 4.7658 | 5.0096 | 5.4465 | 5.8151 | 5.8359 | 6.0102 |
| (0, 0.167, 0.167) | 4.8072 | 5.0743 | 5.3606 | 5.6424 | 5.6951 | 5.7337 |
| (0, 0.083, 0.25) | 4.8076 | 5.0035 | 5.2976 | 5.6425 | 5.6935 | 5.7742 |
| (0, 0.375, −0.458) | 4.8275 | 5.1477 | 5.3069 | 5.6428 | 5.6674 | 5.7807 |
| (0, 0.125, −0.25) | 4.9525 | 4.9683 | 5.0989 | 5.6432 | 5.6813 | 5.9317 |
| (0, 0.042, −0.208) | 4.8632 | 4.9967 | 5.1445 | 5.6434 | 5.6856 | 5.9053 |
| (0, 0.083, 0.208) | 4.8169 | 5.0351 | 5.3022 | 5.6434 | 5.6889 | 5.7643 |
| (0.025, 0.167, 0.25) | 4.7800 | 4.9723 | 5.2979 | 5.6434 | 5.7086 | 5.9227 |
| (0, 0.417, 0.5) | 4.8300 | 5.1739 | 5.3319 | 5.6447 | 5.6740 | 5.7710 |
| (0.075, 0.333, −0.167) | 4.7573 | 5.1056 | 5.4440 | 5.6954 | 5.7228 | 5.7300 |
| (0, 0.208, 0.125) | 4.8187 | 5.0972 | 5.3595 | 5.6451 | 5.6869 | 5.7288 |
| (0.125, 0.333, −0.167) | 4.7432 | 5.0103 | 5.4437 | 5.8049 | 5.8419 | 6.0078 |
| (0, 0.042, 0.292) | 4.8192 | 4.9677 | 5.2430 | 5.6452 | 5.6779 | 5.8118 |
| (0, 0.208, 0.083) | 4.8118 | 5.1012 | 5.3518 | 5.6455 | 5.6896 | 5.7880 |
| (0.025, 0.375, 0.125) | 4.8905 | 5.0262 | 5.2132 | 5.6459 | 5.7653 | 5.8696 |
| (0.1, 0.333, −0.208) | 4.7968 | 5.0733 | 5.4423 | 5.6882 | 5.7489 | 5.8673 |
| (0, 0.5, 0.042) | 4.9814 | 5.0102 | 5.0577 | 5.6470 | 5.7361 | 5.7612 |
| (0, 0.25, 0.125) | 4.8235 | 5.0988 | 5.3468 | 5.6476 | 5.7068 | 5.7078 |
| (0, 0, 0.25) | 4.8576 | 5.0004 | 5.2131 | 5.6482 | 5.6880 | 5.7927 |
| (0.025, 0.292, −0.333) | 4.8502 | 5.0285 | 5.2714 | 5.6482 | 5.6697 | 5.9969 |
| (0.125, 0.333, −0.125) | 4.7371 | 5.0093 | 5.4406 | 5.7799 | 5.8209 | 6.0362 |
| (0, 0.25, 0.083) | 4.8358 | 5.1065 | 5.3372 | 5.6492 | 5.6872 | 5.7364 |
| (0, 0.25, −0.375) | 4.8707 | 5.0550 | 5.2150 | 5.6495 | 5.6749 | 5.8322 |
| (0.25, 0.5, 0.5) | 4.7132 | 4.8335 | 5.4393 | 5.9490 | 5.9511 | 6.1439 |
| (0, 0.25, −0.292) | 4.9294 | 4.9722 | 5.2105 | 5.6496 | 5.6798 | 5.9804 |
| (0.125, 0.333, −0.208) | 4.7708 | 5.0139 | 5.4391 | 5.7816 | 5.8152 | 6.0342 |
| (0, 0, 0.333) | 4.8123 | 4.9476 | 5.1864 | 5.6503 | 5.6687 | 5.8554 |
| (0.025, 0.208, 0.208) | 4.7886 | 5.0099 | 5.3233 | 5.6515 | 5.7423 | 5.8750 |
| (0.025, 0.25, 0.042) | 4.8212 | 5.0848 | 5.3556 | 5.6519 | 5.6931 | 5.8829 |
| (0, 0.042, 0.25) | 4.8380 | 5.0026 | 5.2572 | 5.6521 | 5.6988 | 5.7695 |
| (0.025, 0.333, −0.375) | 4.8229 | 5.0545 | 5.2867 | 5.6522 | 5.6721 | 5.9567 |
| (0.025, 0.25, −0.292) | 4.8764 | 4.9996 | 5.2463 | 5.6525 | 5.6781 | 6.0286 |
| (0, 0.083, −0.292) | 4.8544 | 4.9930 | 5.1496 | 5.6537 | 5.6892 | 5.8158 |
| (0, 0.292, 0.042) | 4.8579 | 5.0992 | 5.2978 | 5.6540 | 5.6953 | 5.7576 |
| (0.025, 0.083, 0.125) | 4.8142 | 5.0332 | 5.2723 | 5.6544 | 5.6866 | 5.9552 |
| (0, 0.458, 0.042) | 4.9515 | 5.0197 | 5.0876 | 5.6545 | 5.7348 | 5.7650 |
| (0, 0.167, 0.083) | 4.7825 | 5.0868 | 5.3416 | 5.6553 | 5.7052 | 5.8455 |
| (0.1, 0.375, −0.167) | 4.7690 | 5.0515 | 5.4335 | 5.6720 | 5.7415 | 5.8596 |
| (0.025, 0.5, 0.458) | 4.8111 | 5.1119 | 5.3166 | 5.6554 | 5.6893 | 5.8923 |
| (0, 0.167, −0.333) | 4.8777 | 5.0156 | 5.1579 | 5.6557 | 5.6864 | 5.8305 |
| (0, 0.083, 0.125) | 4.7886 | 5.0546 | 5.2768 | 5.6560 | 5.7056 | 5.8879 |
| (0.025, 0.458, −0.458) | 4.7983 | 5.1045 | 5.3146 | 5.6569 | 5.6853 | 5.8905 |
| (0, 0.167, −0.25) | 4.9444 | 4.9696 | 5.1155 | 5.6573 | 5.6945 | 5.9769 |
| (0, 0.417, 0) | 4.9577 | 5.0322 | 5.1124 | 5.6575 | 5.7170 | 5.7412 |
| (0.025, 0.125, 0.125) | 4.8089 | 5.0439 | 5.3174 | 5.6578 | 5.6851 | 5.9028 |
| (0, 0.25, 0.042) | 4.8204 | 5.1021 | 5.3349 | 5.6581 | 5.7059 | 5.8058 |
| (0, 0, 0.167) | 4.8301 | 5.0169 | 5.1769 | 5.6582 | 5.7054 | 5.9255 |
| (0.025, 0.208, 0.083) | 4.8135 | 5.0739 | 5.3610 | 5.6584 | 5.6877 | 5.8648 |
| (0.075, 0.333, −0.208) | 4.7651 | 5.1124 | 5.4304 | 5.6981 | 5.7209 | 5.7437 |
| (0, 0.333, 0.083) | 4.8652 | 5.0835 | 5.2566 | 5.6591 | 5.6989 | 5.7258 |
| (0, 0.083, −0.208) | 4.9415 | 4.9751 | 5.0880 | 5.6595 | 5.7026 | 5.9562 |
| (0, 0, 0.292) | 4.8410 | 4.9774 | 5.2089 | 5.6599 | 5.6975 | 5.7868 |
| (0.025, 0.458, 0.083) | 4.9563 | 4.9948 | 5.1197 | 5.6600 | 5.7562 | 5.8616 |
| (0, 0.333, 0) | 4.8833 | 5.0753 | 5.2481 | 5.6604 | 5.7086 | 5.7912 |
| (0.025, 0.042, 0.167) | 4.8308 | 5.0075 | 5.2240 | 5.6609 | 5.6883 | 5.9383 |
| (0, 0.333, 0.042) | 4.8880 | 5.0835 | 5.2434 | 5.6616 | 5.6996 | 5.7206 |
| (0.025, 0.208, −0.292) | 4.8854 | 4.9807 | 5.1920 | 5.6621 | 5.6868 | 6.0027 |
| (0.025, 0.083, −0.208) | 4.9311 | 4.9655 | 5.1001 | 5.6622 | 5.6933 | 6.0116 |
| (0.025, 0.333, 0.125) | 4.8588 | 5.0394 | 5.2593 | 5.6627 | 5.7927 | 5.8300 |
| (0.1, 0.417, −0.25) | 4.7921 | 5.0257 | 5.3436 | 5.6630 | 5.7614 | 5.8934 |
| (0.025, 0.375, −0.417) | 4.8009 | 5.0759 | 5.2945 | 5.6631 | 5.6848 | 5.9138 |
| (0, 0.042, −0.292) | 4.8515 | 4.9868 | 5.1765 | 5.6636 | 5.7010 | 5.7878 |
| (0.025, 0.292, 0.042) | 4.8434 | 5.0769 | 5.3245 | 5.6639 | 5.6997 | 5.8357 |
| (0, 0.458, 0) | 4.9837 | 5.0177 | 5.0584 | 5.6641 | 5.7251 | 5.7435 |
| (0, 0.292, 0.083) | 4.8531 | 5.1003 | 5.3026 | 5.6644 | 5.6963 | 5.6995 |
| (0.025, 0.083, 0.292) | 4.7875 | 4.9182 | 5.2202 | 5.6644 | 5.7100 | 5.9321 |
| (0, 0.042, −0.333) | 4.8204 | 4.9721 | 5.1691 | 5.6647 | 5.6886 | 5.8169 |
| (0.025, 0.042, −0.208) | 4.8867 | 4.9722 | 5.1277 | 5.6648 | 5.6928 | 5.9683 |
| (0.075, 0.375, −0.167) | 4.7623 | 5.0932 | 5.4238 | 5.6880 | 5.7320 | 5.7322 |
| (0.025, 0.5, 0.5) | 4.7898 | 5.1064 | 5.3122 | 5.6655 | 5.6954 | 5.8747 |
| (0.1, 0.417, −0.167) | 4.7545 | 5.0234 | 5.3871 | 5.6661 | 5.7461 | 5.8826 |
| (0.025, 0.458, 0.458) | 4.8271 | 5.1153 | 5.3074 | 5.6661 | 5.7072 | 5.8886 |
| (0.025, 0.25, 0.167) | 4.8072 | 5.0372 | 5.3248 | 5.6662 | 5.7797 | 5.8322 |
| (0, 0.417, 0.042) | 4.9294 | 5.0373 | 5.1301 | 5.6665 | 5.7101 | 5.7515 |
| (0.025, 0.125, −0.25) | 4.9160 | 4.9576 | 5.1132 | 5.6666 | 5.6939 | 5.9910 |
| (0.2, 0.417, −0.417) | 4.7950 | 5.0360 | 5.4219 | 5.7561 | 5.8436 | 5.9654 |
| (0, 0.292, −0.417) | 4.8316 | 5.0945 | 5.2530 | 5.6673 | 5.6891 | 5.7926 |
| (0, 0.5, 0) | 5.0016 | 5.0127 | 5.0299 | 5.6684 | 5.7179 | 5.7713 |
| (0.05, 0.333, −0.083) | 4.8088 | 5.0671 | 5.3681 | 5.6687 | 5.7405 | 5.9271 |
| (0, 0.083, −0.375) | 4.7974 | 4.9822 | 5.1488 | 5.6687 | 5.6809 | 5.8558 |
| (0.05, 0.333, −0.25) | 4.8000 | 5.0899 | 5.3802 | 5.6689 | 5.6978 | 5.9044 |
| (0.025, 0.25, −0.333) | 4.8534 | 5.0015 | 5.2204 | 5.6707 | 5.6918 | 5.9696 |

BoltzTraP2 returned 5.4862 eV for the valence band's top and 5.6027 eV for the conduction band's bottom. Their difference is a gap of 0.117 eV, against 0.057 eV in the run that relaxed the cell, which had rVV10 and other settings, and no Hubbard term. The gap is left as it is, with no hybrid's correction.

A series can swing between its points, so 32 further k-points beside the edges were calculated and kept out of the fit:

| k | V1 calculated | V1 fitted | C1 calculated | C1 fitted |
| --- | --- | --- | --- | --- |
| (0.003, −0.012, 0.326) | 5.1847 | 5.1851 | 5.6562 | 5.6569 |
| (−0.016, −0.009, 0.352) | 5.1430 | 5.1393 | 5.6587 | 5.6583 |
| (−0.01, 0.032, 0.286) | 5.2264 | 5.2263 | 5.6602 | 5.6600 |
| (−0.041, 0.059, 0.371) | 5.0951 | 5.0907 | 5.6622 | 5.6880 |
| (0.003, 0.155, 0.159) | 5.3536 | 5.3535 | 5.6417 | 5.6421 |
| (−0.016, 0.158, 0.185) | 5.3417 | 5.3418 | 5.6697 | 5.6690 |
| (−0.01, 0.199, 0.119) | 5.3582 | 5.3581 | 5.6478 | 5.6481 |
| (−0.041, 0.226, 0.205) | 5.2729 | 5.2724 | 5.7112 | 5.7127 |
| (0.003, 0.322, 0.159) | 5.3129 | 5.3128 | 5.6042 | 5.6038 |
| (−0.016, 0.325, 0.185) | 5.3012 | 5.2999 | 5.6095 | 5.6117 |
| (−0.01, 0.365, 0.119) | 5.2416 | 5.2417 | 5.6214 | 5.6203 |
| (−0.041, 0.392, 0.205) | 5.1890 | 5.1870 | 5.6395 | 5.6505 |
| (0.003, 0.322, −0.341) | 5.2725 | 5.2725 | 5.6276 | 5.6279 |
| (−0.016, 0.325, −0.315) | 5.2964 | 5.2978 | 5.6466 | 5.6477 |
| (−0.01, 0.365, −0.38) | 5.3018 | 5.3018 | 5.6140 | 5.6139 |
| (−0.041, 0.392, −0.295) | 5.3600 | 5.3607 | 5.6533 | 5.6654 |
| (0.003, 0.488, 0.493) | 5.3390 | 5.3389 | 5.6094 | 5.6094 |
| (−0.016, 0.491, −0.481) | 5.3274 | 5.3274 | 5.6294 | 5.6295 |
| (−0.01, −0.468, 0.453) | 5.3353 | 5.3352 | 5.6117 | 5.6117 |
| (−0.041, −0.441, −0.462) | 5.2578 | 5.2595 | 5.7394 | 5.7383 |
| (0.103, 0.322, −0.007) | 5.3904 | 5.3912 | 5.8081 | 5.8203 |
| (0.084, 0.325, 0.019) | 5.3572 | 5.3582 | 5.9130 | 5.8647 |
| (0.09, 0.365, −0.047) | 5.4001 | 5.3988 | 5.8071 | 5.7663 |
| (0.059, 0.392, 0.038) | 5.2260 | 5.2230 | 5.8901 | 5.8706 |
| (0.103, 0.322, −0.174) | 5.4683 | 5.4683 | 5.7009 | 5.6988 |
| (0.084, 0.325, −0.148) | 5.4710 | 5.4693 | 5.6870 | 5.6924 |
| (0.09, 0.365, −0.214) | 5.4174 | 5.4187 | 5.6653 | 5.6691 |
| (0.059, 0.392, −0.129) | 5.3630 | 5.3612 | 5.6871 | 5.6845 |
| (0.203, 0.488, 0.493) | 5.4664 | 5.4668 | 5.8086 | 5.8022 |
| (0.184, 0.491, −0.481) | 5.4171 | 5.4152 | 5.7267 | 5.7522 |
| (0.19, −0.468, 0.453) | 5.4324 | 5.4298 | 5.7416 | 5.7536 |
| (0.159, −0.441, −0.462) | 5.2983 | 5.2966 | 5.7518 | 5.7341 |

Over all the bands, weighted by how near each level is to its edge, the root mean square miss is 7.0 meV. The series overshoots the calculated edges by 1 meV at most.

### Valleys and band edges

A valley is a minimum of a band's distance from the gap. Minima with a barrier of under 15 meV between them count as one valley, which is placed at a point of symmetry if it holds one, and its depth is that of its lowest point. These lie within 0.3 eV of their edge. Copies are those that symmetry makes, less any that are joined in that way, and more copies or bands hold more carriers at the same energy. Each band here holds one electron to a cell, since the two spins are counted apart.

| Carriers | k | Depth (eV) | Copies | Bands |
| --- | --- | --- | --- | --- |
| holes | (0.094, 0.292, −0.125) | 0.000 | 4 | 1 |
| holes | (0.219, 0.5, 0.5) | 0.006 | 2 | 1 |
| holes | (0, 0.208, 0.208) | 0.110 | 2 | 1 |
| electrons | (0, 0.271, 0.188) | 0.000 | 2 | 1 |
| electrons | (0, 0.5, 0.5) | 0.000 | 1 | 1 |
| electrons | (0, 0.5, 0.5) | 0.025 | 1 | 1 |
| electrons | (0.083, 0.479, −0.25) | 0.037 | 4 | 1 |
| electrons | (0.312, 0.479, 0.271) | 0.051 | 4 | 1 |
| electrons | (0.469, 0.479, 0) | 0.081 | 2 | 1 |
| electrons | (0.177, 0.292, −0.375) | 0.091 | 4 | 1 |
| electrons | (0.5, 0.5, 0) | 0.101 | 1 | 1 |
| electrons | (0.5, 0.5, 0.5) | 0.107 | 1 | 1 |
| electrons | (−0.073, 0.312, −0.167) | 0.118 | 4 | 1 |

The highest valence band is 1.15 eV wide among the calculated points, and the lowest conduction band 0.64 eV.

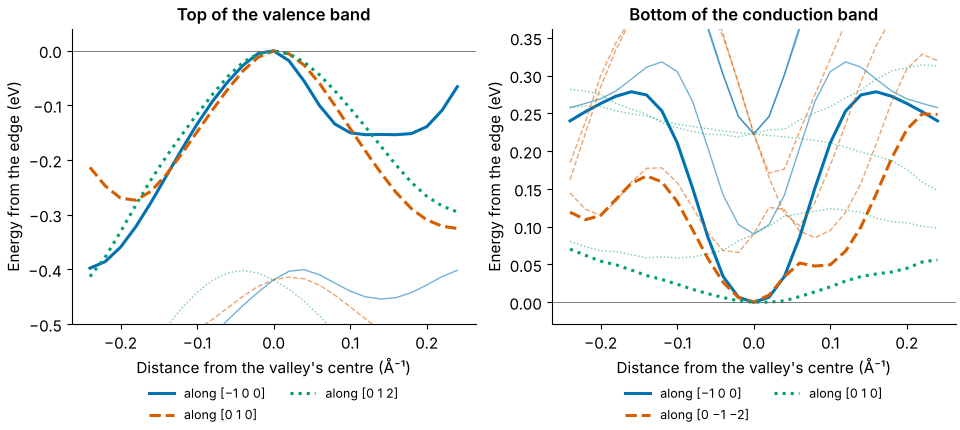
The interpolated bands of MnAsTe4F (S10) near each edge, in r²SCAN+U, along the three principal axes of that side's conductivity. Thick lines are the band at the edge, and thin ones any of the next three that come into view. The two panels have their own scales.

The band at the holes' edge, in eV from that edge, through k = (0.094, 0.292, −0.125):

| Distance (Å⁻¹) | Along [−1 0 0] | Along [0 1 0] | Along [0 1 2] |
| --- | --- | --- | --- |
| −0.24 | −0.3978 | −0.2135 | −0.4131 |
| −0.22 | −0.3857 | −0.2475 | −0.3775 |
| −0.20 | −0.3594 | −0.2698 | −0.3312 |
| −0.18 | −0.3219 | −0.2736 | −0.2822 |
| −0.16 | −0.2771 | −0.2571 | −0.2357 |
| −0.14 | −0.2289 | −0.2263 | −0.1933 |
| −0.12 | −0.1805 | −0.1885 | −0.1540 |
| −0.10 | −0.1345 | −0.1486 | −0.1164 |
| −0.08 | −0.0931 | −0.1089 | −0.0804 |
| −0.06 | −0.0573 | −0.0709 | −0.0475 |
| −0.04 | −0.0270 | −0.0371 | −0.0214 |
| −0.02 | −0.0052 | −0.0120 | −0.0056 |
| 0.00 | −0.0006 | −0.0006 | −0.0006 |
| 0.02 | −0.0186 | −0.0060 | −0.0061 |
| 0.04 | −0.0563 | −0.0269 | −0.0212 |
| 0.06 | −0.1007 | −0.0602 | −0.0445 |
| 0.08 | −0.1343 | −0.1006 | −0.0736 |
| 0.10 | −0.1503 | −0.1426 | −0.1058 |
| 0.12 | −0.1538 | −0.1838 | −0.1397 |
| 0.14 | −0.1534 | −0.2234 | −0.1747 |
| 0.16 | −0.1538 | −0.2595 | −0.2094 |
| 0.18 | −0.1518 | −0.2890 | −0.2410 |
| 0.20 | −0.1392 | −0.3095 | −0.2664 |
| 0.22 | −0.1094 | −0.3210 | −0.2840 |
| 0.24 | −0.0661 | −0.3253 | −0.2950 |

Its rise is its mean move away from the gap at ±0.04 Å⁻¹, and a parabola has m/mₑ = 3.81 eV Å² × k² over that rise. These masses are the fitted series' at this one point, and the next section's average over all the warm carriers.

| Along | Rise (meV) | Mass (mₑ) |
| --- | --- | --- |
| [−1 0 0] | 41.05 | 0.15 |
| [0 1 0] | 31.40 | 0.19 |
| [0 1 2] | 20.70 | 0.29 |

The band at the electrons' edge, in eV from that edge, through k = (0, 0.271, 0.188):

| Distance (Å⁻¹) | Along [−1 0 0] | Along [0 −1 −2] | Along [0 1 0] |
| --- | --- | --- | --- |
| −0.24 | 0.2400 | 0.1192 | 0.0703 |
| −0.22 | 0.2521 | 0.1092 | 0.0621 |
| −0.20 | 0.2630 | 0.1149 | 0.0543 |
| −0.18 | 0.2726 | 0.1362 | 0.0494 |
| −0.16 | 0.2785 | 0.1573 | 0.0426 |
| −0.14 | 0.2743 | 0.1671 | 0.0353 |
| −0.12 | 0.2531 | 0.1592 | 0.0301 |
| −0.10 | 0.2109 | 0.1331 | 0.0238 |
| −0.08 | 0.1513 | 0.0961 | 0.0171 |
| −0.06 | 0.0863 | 0.0579 | 0.0113 |
| −0.04 | 0.0340 | 0.0263 | 0.0062 |
| −0.02 | 0.0066 | 0.0062 | 0.0018 |
| 0.00 | 0.0000 | 0.0000 | 0.0000 |
| 0.02 | 0.0066 | 0.0094 | 0.0001 |
| 0.04 | 0.0340 | 0.0339 | 0.0018 |
| 0.06 | 0.0863 | 0.0518 | 0.0075 |
| 0.08 | 0.1513 | 0.0478 | 0.0137 |
| 0.10 | 0.2109 | 0.0496 | 0.0204 |
| 0.12 | 0.2531 | 0.0677 | 0.0280 |
| 0.14 | 0.2743 | 0.0996 | 0.0340 |
| 0.16 | 0.2785 | 0.1433 | 0.0374 |
| 0.18 | 0.2726 | 0.1903 | 0.0400 |
| 0.20 | 0.2630 | 0.2287 | 0.0449 |
| 0.22 | 0.2521 | 0.2491 | 0.0532 |
| 0.24 | 0.2400 | 0.2486 | 0.0561 |

Its rises and masses are found in the same way. A rise that is smaller than the fit's miss gives only a rough mass.

| Along | Rise (meV) | Mass (mₑ) |
| --- | --- | --- |
| [−1 0 0] | 34.00 | 0.18 |
| [0 −1 −2] | 30.10 | 0.20 |
| [0 1 0] | 4.00 | 1.5 |

### Effective masses

The mass that counts for conduction averages over every valley and band that the carriers occupy. With one time τ between collisions, σ = ne²τ/m, so the calculated σ/τ and n give the tensor 1/m without any knowledge of τ.

For holes at 300 K, BoltzTraP2 returned these densities and conductivities, with σ/τ in 10¹⁶ S/(m s):

| Fermi level into the band (eV) | Holes per cm³ | xx | xy | xz | yy | yz | zz |
| --- | --- | --- | --- | --- | --- | --- | --- |
| −0.170 | 1.21×10¹⁶ | 0.1367 | 0.0000 | 0.0008 | 0.1422 | 0.0000 | 0.0962 |
| −0.150 | 2.63×10¹⁶ | 0.2962 | 0.0000 | 0.0016 | 0.3080 | 0.0000 | 0.2085 |
| −0.130 | 5.69×10¹⁶ | 0.6413 | 0.0000 | 0.0036 | 0.6668 | 0.0000 | 0.4515 |
| −0.110 | 1.23×10¹⁷ | 1.3868 | 0.0000 | 0.0082 | 1.4415 | 0.0000 | 0.9762 |
| −0.090 | 2.65×10¹⁷ | 2.9904 | 0.0000 | 0.0190 | 3.1065 | 0.0000 | 2.1050 |
| −0.070 | 5.70×10¹⁷ | 6.4101 | 0.0000 | 0.0468 | 6.6506 | 0.0000 | 4.5120 |
| −0.050 | 1.21×10¹⁸ | 13.5754 | 0.0000 | 0.1264 | 14.0470 | 0.0000 | 9.5536 |
| −0.030 | 2.52×10¹⁸ | 28.0860 | 0.0000 | 0.3734 | 28.9052 | 0.0000 | 19.7554 |
| −0.010 | 5.08×10¹⁸ | 55.7928 | 0.0000 | 1.1503 | 56.8346 | 0.0000 | 39.1908 |
| +0.010 | 9.69×10¹⁸ | 104.3430 | 0.0000 | 3.4090 | 104.4240 | 0.0000 | 73.0568 |
| +0.030 | 1.74×10¹⁹ | 181.3160 | 0.0000 | 9.0760 | 176.5510 | 0.0000 | 126.1460 |
| +0.050 | 2.91×10¹⁹ | 292.6590 | 0.0000 | 21.1130 | 274.3860 | 0.0000 | 201.6360 |
| +0.070 | 4.61×10¹⁹ | 442.9690 | 0.0000 | 43.1254 | 396.0970 | 0.0000 | 301.5840 |
| +0.090 | 6.96×10¹⁹ | 636.1400 | 0.0000 | 78.6982 | 538.4960 | 0.0000 | 427.8920 |

Between those rows, the 1.8×10¹⁸ holes per cm³ of a net doping of 10¹⁷ have this σ/τ, in the same unit:

```
   19.8733     0.0000     0.2199
    0.0000    20.5152     0.0000
    0.2199     0.0000    13.9829
```

Dividing by ne²/mₑ = 5.011, also in that unit, gives 1/m in 1/mₑ:

```
    3.966     0.000     0.044
    0.000     4.094     0.000
    0.044     0.000     2.790
```

Its principal masses are 0.24 along [−1 0 0], 0.25 along [0 −1 0] and 0.36 along [0 −1 −2]. The conductivity mass of grains side by side is their harmonic mean, 0.276 mₑ. The Fermi level lies 0.040 eV from the edge, inside the gap, where one parabolic band of free electrons would hold 5.05×10¹⁸ per cm³. The density-of-states mass is therefore (1.78×10¹⁸/5.05×10¹⁸)^(2/3) = 0.499 mₑ.

With four different tenths of the k-points left out of the fit, though never the two at the edges, the conductivity mass is 0.2782, 0.2847, 0.2815 and 0.2757. Its largest change, 0.0082 mₑ, is taken as the error from the sampling.

For electrons at 300 K, BoltzTraP2 returned these densities and conductivities, with σ/τ in 10¹⁶ S/(m s):

| Fermi level into the band (eV) | Electrons per cm³ | xx | xy | xz | yy | yz | zz |
| --- | --- | --- | --- | --- | --- | --- | --- |
| −0.207 | 1.13×10¹⁶ | 0.0149 | 0.0000 | 0.0123 | 0.1629 | 0.0000 | 0.1224 |
| −0.187 | 2.44×10¹⁶ | 0.0323 | 0.0000 | 0.0267 | 0.3533 | 0.0000 | 0.2656 |
| −0.167 | 5.29×10¹⁶ | 0.0699 | 0.0000 | 0.0580 | 0.7660 | 0.0000 | 0.5760 |
| −0.147 | 1.15×10¹⁷ | 0.1515 | 0.0000 | 0.1256 | 1.6602 | 0.0000 | 1.2483 |
| −0.127 | 2.48×10¹⁷ | 0.3282 | 0.0000 | 0.2721 | 3.5959 | 0.0000 | 2.7039 |
| −0.107 | 5.37×10¹⁷ | 0.7098 | 0.0000 | 0.5883 | 7.7808 | 0.0000 | 5.8503 |
| −0.087 | 1.16×10¹⁸ | 1.5315 | 0.0000 | 1.2684 | 16.8011 | 0.0000 | 12.6302 |
| −0.067 | 2.50×10¹⁸ | 3.2869 | 0.0000 | 2.7186 | 36.1204 | 0.0000 | 27.1422 |
| −0.047 | 5.33×10¹⁸ | 6.9798 | 0.0000 | 5.7561 | 76.9650 | 0.0000 | 57.7867 |
| −0.027 | 1.12×10¹⁹ | 14.5244 | 0.0000 | 11.9071 | 161.1930 | 0.0000 | 120.8500 |
| −0.007 | 2.30×10¹⁹ | 29.1950 | 0.0000 | 23.6692 | 327.5330 | 0.0000 | 245.0460 |
| +0.013 | 4.52×10¹⁹ | 55.7693 | 0.0000 | 44.3881 | 635.3210 | 0.0000 | 474.4850 |
| +0.033 | 8.43×10¹⁹ | 99.9565 | 0.0000 | 77.5574 | 1159.0600 | 0.0000 | 866.6010 |

Between those rows, the 1.8×10¹⁸ electrons per cm³ of a net doping of 10¹⁷ have this σ/τ, in the same unit:

```
    2.3469     0.0000     1.9425
    0.0000    25.7676     0.0000
    1.9425     0.0000    19.3670
```

Dividing by ne²/mₑ = 5.016, also in that unit, gives 1/m in 1/mₑ:

```
    0.468     0.000     0.387
    0.000     5.137     0.000
    0.387     0.000     3.861
```

Its principal masses are 0.19 along [−1 0 0], 0.26 along [0 −1 −2] and 2.4 along [0 −1 0]. The conductivity mass of grains side by side is their harmonic mean, 0.317 mₑ. The Fermi level lies 0.075 eV from the edge, inside the gap, where one parabolic band of free electrons would hold 1.33×10¹⁸ per cm³. The density-of-states mass is therefore (1.78×10¹⁸/1.33×10¹⁸)^(2/3) = 1.21 mₑ.

With four different tenths of the k-points left out of the fit, though never the two at the edges, the conductivity mass is 0.3206, 0.3147, 0.3197 and 0.3294. Its largest change, 0.012 mₑ, is taken as the error from the sampling. BoltzTraP2's four fits and sums, for both carriers, took 91 s on 4 CPUs (Intel Xeon @ 2.80GHz).

Hotter carriers reach further from the edge, where a band is no longer a parabola and other valleys begin:

| Carriers | T (K) | Lightest | Middle | Heaviest | Conductivity mass | Density-of-states mass |
| --- | --- | --- | --- | --- | --- | --- |
| holes | 300 | 0.244 | 0.252 | 0.359 | 0.276 | 0.499 |
| holes | 600 | 0.333 | 0.426 | 0.554 | 0.419 | 0.693 |
| holes | 900 | 0.440 | 0.627 | 0.779 | 0.583 | 0.844 |
| electrons | 300 | 0.195 | 0.256 | 2.36 | 0.317 | 1.21 |
| electrons | 600 | 0.264 | 0.300 | 3.22 | 0.404 | 1.95 |
| electrons | 900 | 0.337 | 0.339 | 4.02 | 0.487 | 2.37 |

### The undoped crystal

A band holds carriers as N = 2(m kT/2πħ²)^(3/2) levels at its edge would, with m the density-of-states mass above. Heat then excites nᵢ = √(N_c N_v) exp(−E_g/2kT) of each kind. The gap is 0.117 eV, as these bands have it, and is kept at its value for atoms at rest.

| T (K) | N_c (per cm³) | N_v (per cm³) | E_g/2kT | nᵢ (per cm³) | Fermi level above the valence top (eV) |
| --- | --- | --- | --- | --- | --- |
| 300 | 3.36×10¹⁹ | 8.84×10¹⁸ | 2.25 | 1.81×10¹⁸ | 0.041 |
| 600 | 1.93×10²⁰ | 4.09×10¹⁹ | 1.13 | 2.88×10¹⁹ | 0.018 |
| 900 | 4.76×10²⁰ | 1.01×10²⁰ | 0.75 | 1.03×10²⁰ | −0.002 |

### The Hall effect

With one kind of carrier alone, a Hall measurement gives n/r in place of the carriers' density n. With one time between collisions, the factor r is 1 for a single parabolic band, and departs from it where bands are warped or where light and heavy carriers conduct together. The sums were taken on a mesh of 125×55×55. For each carrier, S is the sum of v²(−∂f/∂E) along an axis, in 1/mₑ, and A is that of the slopes times the band's curvature in the plane of two axes, in 1/mₑ². For a field along axis 3, r₃ = A₁₂/(S₁S₂), and likewise for the others. None is given where the carriers would have to move along an axis with a mass over 3, since they would hop. A time that changes with energy would raise r. The fit and these sums took 22 s on 16 CPUs (AMD EPYC).

For holes, axes 1, 2 and 3 lie along [−1 0 0], [0 −1 0] and [0 1 2].

| T (K) | Per cm³ | S₁ | S₂ | S₃ | A₂₃ | A₁₃ | A₁₂ | r₁ | r₂ | r₃ |
| --- | --- | --- | --- | --- | --- | --- | --- | --- | --- | --- |
| 300 | 10¹⁷ | 4.160 | 4.003 | 2.817 | 11.02 | 10.98 | 16.31 | 0.98 | 0.94 | 0.98 |
| 300 | 10¹⁹ | 3.813 | 3.820 | 2.666 | 9.908 | 9.160 | 14.02 | 0.97 | 0.90 | 0.96 |
| 300 | 10²⁰ | 2.462 | 3.100 | 2.035 | 5.681 | 3.370 | 6.528 | 0.93 | 0.67 | 0.86 |
| 600 | 10¹⁷ | 2.559 | 3.013 | 2.034 | 5.983 | 4.547 | 7.558 | 0.99 | 0.87 | 0.98 |
| 600 | 10¹⁹ | 2.469 | 2.957 | 1.990 | 5.701 | 4.192 | 7.072 | 0.99 | 0.85 | 0.97 |
| 600 | 10²⁰ | 1.947 | 2.599 | 1.721 | 4.072 | 2.416 | 4.469 | 0.95 | 0.72 | 0.88 |
| 900 | 10¹⁷ | 1.825 | 2.330 | 1.571 | 3.630 | 2.358 | 4.149 | 1.02 | 0.82 | 0.98 |
| 900 | 10¹⁹ | 1.793 | 2.303 | 1.552 | 3.527 | 2.254 | 3.992 | 1.02 | 0.81 | 0.97 |
| 900 | 10²⁰ | 1.565 | 2.097 | 1.412 | 2.801 | 1.583 | 2.938 | 0.99 | 0.72 | 0.90 |

For electrons, axes 1, 2 and 3 lie along [1 0 0], [0 −1 −2] and [0 −1 0].

| T (K) | Per cm³ | S₁ | S₂ | S₃ | A₂₃ | A₁₃ | A₁₂ | r₁ | r₂ | r₃ |
| --- | --- | --- | --- | --- | --- | --- | --- | --- | --- | --- |
| 300 | 10¹⁷ | 5.143 | 3.912 | 0.4254 | 1.301 | 1.884 | 4.551 | 0.78 | 0.86 | 0.23 |
| 300 | 10¹⁹ | 5.108 | 3.873 | 0.4190 | 1.259 | 1.824 | 4.098 | 0.78 | 0.85 | 0.21 |
| 300 | 10²⁰ | 4.835 | 3.650 | 0.3840 | 1.052 | 1.483 | 1.670 | 0.75 | 0.80 | 0.09 |
| 600 | 10¹⁷ | 3.822 | 3.341 | 0.3161 | 0.6878 | 0.9547 | 0.2712 | 0.66 | 0.79 | 0.02 |
| 600 | 10¹⁹ | 3.810 | 3.336 | 0.3151 | 0.6822 | 0.9462 | 0.2323 | 0.65 | 0.79 | 0.02 |
| 600 | 10²⁰ | 3.707 | 3.295 | 0.3070 | 0.6372 | 0.8784 | −0.05367 | 0.64 | 0.77 | 0.00 |
| 900 | 10¹⁷ | 3.019 | 2.964 | 0.2561 | 0.4101 | 0.6128 | −0.1822 | 0.55 | 0.79 | −0.02 |
| 900 | 10¹⁹ | 3.013 | 2.962 | 0.2556 | 0.4080 | 0.6099 | −0.1887 | 0.55 | 0.79 | −0.02 |
| 900 | 10²⁰ | 2.961 | 2.939 | 0.2518 | 0.3889 | 0.5853 | −0.2392 | 0.53 | 0.79 | −0.03 |

### Limits

A mass's error bar is its largest change when a tenth of the k-points is left out of the fit. That covers the sampling alone, and not the functional or the model. Heat excites so many carriers across this gap that a net doping of 10¹⁷ means 1.8×10¹⁸ holes or 1.8×10¹⁸ electrons per cm³ at 300 K, and the masses are for those. Spin–orbit coupling is left out of S10, though heavy elements make up much of a band edge in the run that relaxed the cell, so that side's mass is uncertain. Any open shell's filling is the one in which the run settled, and wasn't compared with others. No Boltzmann mobility is given. Moments that heat has disordered would scatter the carriers and change their bands, which this calculation leaves out. Whether the crystal can be doped is a question for its defects.

## Thermoelectric transport in MnAsTe4F (S10)

The bands are VASP's, in r²SCAN, with a Hubbard U where the polymorph has one.

The values are those of state S10, which stands for the polymorph. The bands, and any rates of scattering, are those of the calculation of the carriers.

### From the bands alone

The Seebeck coefficient S is the mean entropy that a carrier takes with it, over its charge. It depends on how the time between collisions changes with energy, and not on its size, so with few carriers, all of one kind, the bands nearly settle it. Rigid bands are filled to each doping. Two simple models show how much it hangs on the scattering: one time for all carriers, and a rate in proportion to the density of states, as sound waves give. σ/τ is the conductivity for each second of that one time. A mean S is tr(σS)/tr σ, in which each direction counts by its conductivity, so off-diagonal terms can put it outside the three entries shown. The second model's rate can turn the sign of S, which is that model's doing and no prediction. Where heat excites about as many carriers as the doping gives, electrons and holes cancel in S, which then hangs on the gap and on the ratio of their times.

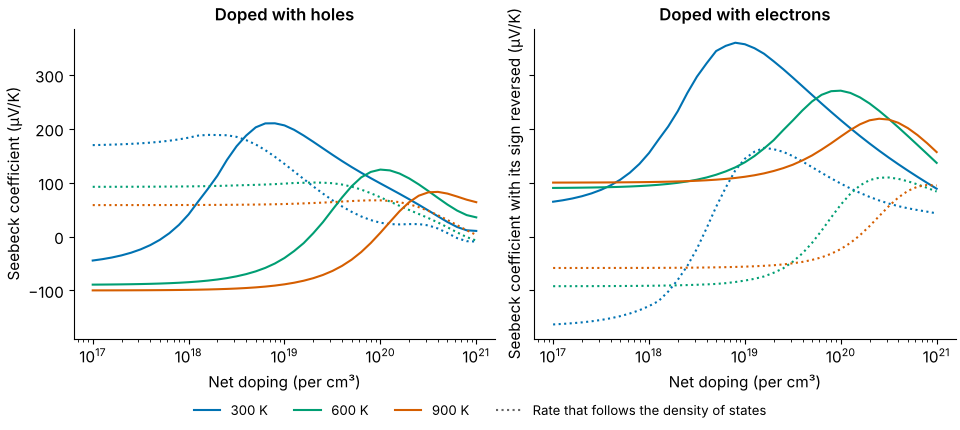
The Seebeck coefficient of MnAsTe4F (S10) from its bands alone, for grains side by side. Solid lines give every carrier the same time between collisions, and dotted ones a rate of scattering in proportion to the density of states.

With holes, BoltzTraP2's sums give the following, with S in μV/K:

| T (K) | Net doping per cm³ | Fermi level into the band (eV) | S xx | S yy | S zz | Mean S | Mean S in the second model | σ/τ (S/(m s)) |
| --- | --- | --- | --- | --- | --- | --- | --- | --- |
| 300 | 10¹⁷ | −0.040 | +286 | −131 | −148 | −45 | +170 | 3.31×10¹⁷ |
| 300 | 3×10¹⁷ | −0.038 | +288 | −112 | −128 | −25 | +173 | 3.36×10¹⁷ |
| 300 | 10¹⁸ | −0.033 | +296 | −42 | −56 | +41 | +184 | 3.51×10¹⁷ |
| 300 | 3×10¹⁸ | −0.019 | +290 | +105 | +103 | +163 | +186 | 4.46×10¹⁷ |
| 300 | 10¹⁹ | +0.012 | +232 | +186 | +199 | +206 | +135 | 1.01×10¹⁸ |
| 300 | 3×10¹⁹ | +0.051 | +164 | +140 | +157 | +155 | +70 | 2.64×10¹⁸ |
| 300 | 10²⁰ | +0.110 | +104 | +84 | +102 | +99 | +26 | 7.14×10¹⁸ |
| 300 | 3×10²⁰ | +0.188 | +52 | +42 | +55 | +51 | +22 | 1.61×10¹⁹ |
| 300 | 10²¹ | +0.350 | +4 | +29 | +5 | +10 | −9 | 2.67×10¹⁹ |
| 600 | 10¹⁷ | −0.014 | +203 | −163 | −185 | −89 | +92 | 3.47×10¹⁸ |
| 600 | 3×10¹⁷ | −0.014 | +203 | −162 | −184 | −88 | +93 | 3.47×10¹⁸ |
| 600 | 10¹⁸ | −0.013 | +203 | −159 | −181 | −85 | +93 | 3.46×10¹⁸ |
| 600 | 3×10¹⁸ | −0.011 | +205 | −150 | −171 | −75 | +95 | 3.45×10¹⁸ |
| 600 | 10¹⁹ | −0.003 | +208 | −117 | −135 | −40 | +98 | 3.46×10¹⁸ |
| 600 | 3×10¹⁹ | +0.019 | +204 | −28 | −34 | +44 | +99 | 3.76×10¹⁸ |
| 600 | 10²⁰ | +0.079 | +159 | +94 | +106 | +124 | +73 | 6.40×10¹⁸ |
| 600 | 3×10²⁰ | +0.171 | +89 | +83 | +89 | +87 | +36 | 1.40×10¹⁹ |
| 600 | 10²¹ | +0.339 | +20 | +60 | +34 | +36 | −8 | 2.65×10¹⁹ |
| 900 | 10¹⁷ | +0.011 | +158 | −156 | −186 | −100 | +58 | 9.18×10¹⁸ |
| 900 | 3×10¹⁷ | +0.011 | +158 | −155 | −186 | −100 | +58 | 9.18×10¹⁸ |
| 900 | 10¹⁸ | +0.011 | +158 | −155 | −185 | −99 | +59 | 9.17×10¹⁸ |
| 900 | 3×10¹⁸ | +0.012 | +159 | −153 | −183 | −97 | +59 | 9.15×10¹⁸ |
| 900 | 10¹⁹ | +0.016 | +160 | −146 | −176 | −89 | +60 | 9.10×10¹⁸ |
| 900 | 3×10¹⁹ | +0.026 | +161 | −126 | −154 | −66 | +64 | 8.99×10¹⁸ |
| 900 | 10²⁰ | +0.061 | +155 | −50 | −72 | +7 | +67 | 9.31×10¹⁸ |
| 900 | 3×10²⁰ | +0.146 | +114 | +65 | +55 | +81 | +49 | 1.33×10¹⁹ |
| 900 | 10²¹ | +0.320 | +45 | +87 | +66 | +64 | +3 | 2.56×10¹⁹ |

With four different tenths of the k-points left out of the fit, the mean S at 300 K and 10¹⁹ holes per cm³ is +207.6, +211.3, +207.8 and +205.6.

With electrons, BoltzTraP2's sums give the following, with S in μV/K:

| T (K) | Net doping per cm³ | Fermi level into the band (eV) | S xx | S yy | S zz | Mean S | Mean S in the second model | σ/τ (S/(m s)) |
| --- | --- | --- | --- | --- | --- | --- | --- | --- |
| 300 | 10¹⁷ | −0.075 | +281 | −150 | −167 | −65 | +163 | 3.32×10¹⁷ |
| 300 | 3×10¹⁷ | −0.074 | +275 | −169 | −186 | −85 | +155 | 3.34×10¹⁷ |
| 300 | 10¹⁸ | −0.069 | +251 | −232 | −249 | −155 | +129 | 3.42×10¹⁷ |
| 300 | 3×10¹⁸ | −0.056 | +137 | −338 | −351 | −292 | +31 | 4.21×10¹⁷ |
| 300 | 10¹⁹ | −0.029 | −178 | −364 | −374 | −357 | −145 | 9.40×10¹⁷ |
| 300 | 3×10¹⁹ | +0.001 | −263 | −297 | −308 | −299 | −151 | 2.63×10¹⁸ |
| 300 | 10²⁰ | +0.039 | −205 | −211 | −226 | −216 | −98 | 8.33×10¹⁸ |
| 300 | 3×10²⁰ | +0.082 | −144 | −141 | −163 | −150 | −63 | 2.31×10¹⁹ |
| 300 | 10²¹ | +0.149 | −86 | −77 | −102 | −89 | −43 | 6.70×10¹⁹ |
| 600 | 10¹⁷ | −0.103 | +202 | −163 | −186 | −90 | +92 | 3.47×10¹⁸ |
| 600 | 3×10¹⁷ | −0.102 | +202 | −164 | −187 | −91 | +92 | 3.47×10¹⁸ |
| 600 | 10¹⁸ | −0.102 | +202 | −167 | −190 | −95 | +91 | 3.48×10¹⁸ |
| 600 | 3×10¹⁸ | −0.099 | +200 | −176 | −199 | −105 | +90 | 3.49×10¹⁸ |
| 600 | 10¹⁹ | −0.092 | +190 | −202 | −228 | −138 | +82 | 3.59×10¹⁸ |
| 600 | 3×10¹⁹ | −0.072 | +146 | −253 | −282 | −211 | +50 | 4.14×10¹⁸ |
| 600 | 10²⁰ | −0.025 | −53 | −273 | −302 | −271 | −59 | 7.72×10¹⁸ |
| 600 | 3×10²⁰ | +0.038 | −176 | −211 | −239 | −222 | −110 | 2.01×10¹⁹ |
| 600 | 10²¹ | +0.125 | −127 | −125 | −149 | −137 | −84 | 5.98×10¹⁹ |
| 900 | 10¹⁷ | −0.127 | +158 | −156 | −186 | −100 | +58 | 9.18×10¹⁸ |
| 900 | 3×10¹⁷ | −0.127 | +158 | −156 | −187 | −100 | +58 | 9.18×10¹⁸ |
| 900 | 10¹⁸ | −0.127 | +158 | −157 | −187 | −101 | +58 | 9.19×10¹⁸ |
| 900 | 3×10¹⁸ | −0.126 | +158 | −159 | −189 | −103 | +58 | 9.21×10¹⁸ |
| 900 | 10¹⁹ | −0.123 | +156 | −165 | −195 | −111 | +56 | 9.30×10¹⁸ |
| 900 | 3×10¹⁹ | −0.113 | +151 | −181 | −212 | −132 | +50 | 9.60×10¹⁸ |
| 900 | 10²⁰ | −0.082 | +118 | −216 | −247 | −186 | +23 | 1.13×10¹⁹ |
| 900 | 3×10²⁰ | −0.017 | −15 | −220 | −246 | −218 | −52 | 1.94×10¹⁹ |
| 900 | 10²¹ | +0.092 | −118 | −148 | −169 | −157 | −95 | 5.23×10¹⁹ |

With four different tenths of the k-points left out of the fit, the mean S at 300 K and 10¹⁹ electrons per cm³ is −356.6, −355.3, −357.3 and −355.0.

### Limits

The error bar on a Seebeck coefficient from the bands alone is its largest change when a tenth of the k-points is left out of the fit. That covers the sampling alone, and not the functional or the model. Heat excites so many carriers across this gap that a net doping of 10¹⁷ means 1.8×10¹⁸ holes or 1.8×10¹⁸ electrons per cm³ at 300 K, and the masses are for those. Spin–orbit coupling is left out of S10, though heavy elements make up much of a band edge in the run that relaxed the cell, so that side's mass is uncertain. U − J is 1.9 eV on Mn d, as fixed by matching HSE06's moment in this compound. The moments were started parallel, which needn't be the lowest order, and the cell ended with 10.0 μB. That state is kept at every temperature. That parts the two spins' edges by 306 meV for holes and 24 meV for electrons. Once heat disorders the moments both spins would count alike, which can double a band's effective density of states and add up to (k/e) ln 2 to the size of its Seebeck coefficient. Any open shell's filling is the one in which the run settled, and wasn't compared with others. No power factor is given. Moments that heat has disordered would scatter the carriers and change their bands, which this calculation leaves out. The bands are taken as rigid, and as they are at 0 K. Whether the crystal can be doped so far, or survives these temperatures, isn't decided here.
